# Simulated properties of RbMg2Tl4HgI10, polymorph F1 (part 3 of 3)

The nominal charges in RbMg2Tl4HgI10 are Rb +1, Mg +2, Tl +1, Hg +1 and I -1. A structure search gave the polymorphs and their orderings their names. “The learned potential” is the interatomic potential of that search. PET-MAD and PET-OMat are open learned potentials, and are named wherever they're used. These logs supplement a report on the compound, whose other calculations supply the inputs that aren't derived here.

F1-1, one ordering of polymorph F1, as relaxed in r²SCAN+rVV10 with no U, in fractional coordinates:
P2; a 10.515, b 13.057, c 10.532, α 90.0, β 103.7, γ 90.0
Rb 1d 0.500 0.511 0.500
Rb 1a 0.000 0.512 0.000
Mg 2e 0.751 0.773 0.744
Mg 2e 0.751 0.254 0.745
Tl 2e 0.357 0.276 0.857
Tl 2e 0.141 0.754 0.641
Tl 1d 0.500 0.017 0.500
Tl 1c 0.500 0.613 0.000
Tl 1c 0.500 0.902 0.000
Tl 1b 0.000 0.391 0.500
Hg 2e 0.076 0.015 0.919
I 2e 0.848 0.930 0.630
I 2e 0.310 0.254 0.520
I 2e 0.195 0.759 0.989
I 2e 0.650 0.419 0.850
I 2e 0.745 0.513 0.253
I 2e 0.755 0.013 0.241
I 2e 0.016 0.268 0.809
I 2e 0.482 0.772 0.690
I 2e 0.148 0.605 0.354
I 2e 0.368 0.098 0.159
Rb has 10 I at 3.80–4.20 Å; Mg has 4 I at 2.70–2.75 Å; Tl has 8 or 10 I at 3.39–4.26 Å; Hg has 1 I at 2.72 Å.
By those neighbours, the Rb polyhedra share corners and edges with one another and form sheets; no two Mg share an anion; the Tl polyhedra share corners and faces with one another and form a three-dimensional network; no two Hg share an anion. All the bonds between cations and anions together form a three-dimensional network.

A calculation below may use another cell or other axes, or relax the structure again.

## Band edges against the vacuum of RbMg₂Tl₄HgI₁₀, polymorph F1

### Set-up

The slabs are cut from F1-1, the ordering of polymorph F1 that stands for the most weight at 300 K, 72%. The slabs are those of the surface energies, with the same indices.

A crystal's levels have no zero of their own, so a slab ties them to the vacuum. A thin slab's own levels are moved by its faces and by confinement, so the crystal's edges are carried into it instead, by the potential at the cores of the atoms in its middle. The ionisation energy runs from the valence top to the vacuum, and the electron affinity from the conduction bottom. Both depend on the face, through its dipole.

### The crystal

In r²SCAN+rVV10 on a 3×3×2 mesh, VASP printed the potential at each atom's core, and the levels at the k-points of the two edges:

```
 average (electrostatic) potential at core
       1 -42.9904       2 -43.0357       3 -42.9899       4 -43.0350       5 -58.8554
       6 -58.7848       7 -98.0469       8 -98.0791       9 -98.2211      10 -98.2655
      11 -97.5258      12 -98.2769      13 -97.5257      14 -98.2778      15 -98.1058
      16 -98.2136      17 -98.1042      18 -98.2147      19 -98.0791      20 -98.2019
      21 -98.2396      22 -98.2222      23 -98.0434      24 -98.2652      25 -98.2409
      26 -98.2012      27 -98.4624      28 -98.4617      29 -56.5434      30 -56.5465
      31 -56.5436      32 -56.5470      33 -56.6702      34 -56.5384      35 -56.5462
      36 -56.4161

 k-point     9 :       0.3333    0.3333    0.5000
  band No.  band energies     occupation 
    161       1.1341      2.00000
    162       1.2258      2.00000
    163       1.2606      2.00000
    164       3.9280      0.00000
    165       4.4778      0.00000
    166       4.5968      0.00000

 k-point     5 :      -0.3333    0.3333    0.0000
  band No.  band energies     occupation 
    161       1.1310      2.00000
    162       1.1692      2.00000
    163       1.1836      2.00000
    164       3.8389      0.00000
    165       4.6262      0.00000
    166       4.8129      0.00000
```

The highest filled level is 1.261 eV and the lowest empty one 3.839, on the crystal's own zero. The band structure of this state, which has more k-points and is given with its DFT results, found its top 0.000 eV above the mesh's, so at 1.261 eV, and a gap of 2.578.

### The (010) face

The slab has 36 atoms in 1 repeat of the crystal, and as cut is 13.0 Å thick. No thicker one was run in DFT.

This is VASP's electrostatic energy of an electron, averaged over planes, on the slab's own zero. Each pair is a height above the slab's middle in Å and the energy in eV.

```
−13.97 3.174; −13.47 3.174; −12.97 3.174; −12.47 3.174; −11.97 3.174; −11.47 3.174; −10.97 3.174; −10.47 3.174; −9.97 3.174; −9.47 3.174; −8.97 3.174; −8.47 3.170; −7.97 3.154; −7.47 3.077; −6.97 2.729; −6.47 1.659; −5.97 −1.073; −5.47 −2.315; −4.97 −0.545; −4.47 0.756; −3.97 −4.115; −3.47 −9.713; −2.97 −8.253; −2.47 −2.354; −1.97 −1.284; −1.47 −3.154; −0.97 −3.603; −0.47 −4.435; 0.03 −5.142; 0.53 −4.426; 1.03 −3.671; 1.53 −2.371; 2.03 −0.308; 2.53 −3.953; 3.03 −9.779; 3.53 −8.876; 4.03 −2.552; 4.53 −0.267; 5.03 −2.301; 5.53 −3.567; 6.03 −4.528; 6.53 −4.758; 7.03 −1.931; 7.53 1.902; 8.03 3.151; 8.53 3.423; 9.03 3.484; 9.53 3.498; 10.03 3.500; 10.53 3.501; 11.03 3.501; 11.53 3.501; 12.03 3.501; 12.53 3.501; 13.03 3.501; 13.53 3.501; 14.03 3.501
```

The vacuum level, read 1.5 Å from the cell's edge, is 3.174 eV below the slab and 3.501 above it. It changes by 0.000 eV over the next 0.7 Å inward.

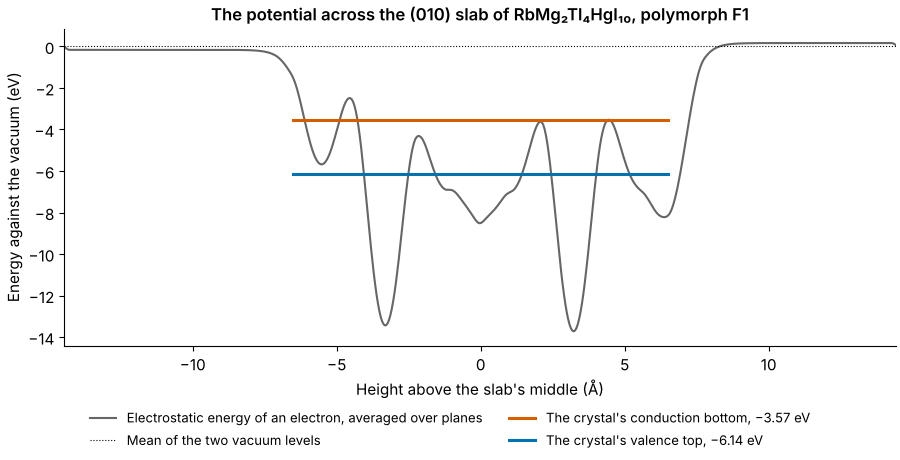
The potential across the (010) slab in r²SCAN+rVV10, with the crystal's band edges placed on it. The step at the cell's edge is the dipole correction.

VASP printed the potential at each atom's core, and the levels at the k-points of the slab's highest filled one and its lowest empty one:

```
 average (electrostatic) potential at core
       1 -47.0630       2 -47.0631       3 -47.0232       4 -47.0230       5 -62.9359
       6 -62.8667       7-101.9841       8-101.9841       9-102.3661      10-102.3661
      11-101.9672      12-101.9673      13-102.3704      14-102.3704      15-101.6058
      16-101.6058      17-102.2208      18-102.2208      19-102.3679      20-102.3680
      21-102.1557      22-102.1557      23-102.0414      24-102.0414      25-102.2567
      26-102.2567      27-102.6039      28-102.6039      29 -60.7994      30 -60.6294
      31 -60.6294      32 -60.4724      33 -60.5869      34 -60.6605      35 -60.6605
      36 -60.6827

 k-point     4 :       0.5000    0.5000    0.0000
  band No.  band energies     occupation 
    161      -2.9234      2.00000
    162      -2.8807      2.00000
    163      -2.7986      2.00000
    164       0.0568      0.00000
    165       0.4551      0.00000
    166       0.4894      0.00000
```

The potential at each atom's core, in eV, is compared with that at the same site of the crystal. The atoms marked as inner give the shift between the two zeros, and the others show how far the face's influence reaches.

| Atom | Height (Å) | In the slab | In the crystal | Shift | Inner |
| --- | --- | --- | --- | --- | --- |
| Tl 29 | −5.95 | −60.799 | −56.670 | −4.129 |  |
| I 7 | −5.49 | −101.984 | −98.241 | −3.743 |  |
| I 8 | −5.49 | −101.984 | −98.240 | −3.745 |  |
| Mg 1 | −3.47 | −47.063 | −43.036 | −4.027 |  |
| Mg 2 | −3.47 | −47.063 | −43.035 | −4.028 |  |
| I 9 | −3.38 | −102.366 | −98.079 | −4.287 |  |
| I 10 | −3.38 | −102.366 | −98.079 | −4.287 |  |
| I 11 | −3.30 | −101.967 | −98.104 | −3.863 |  |
| I 12 | −3.30 | −101.967 | −98.106 | −3.861 |  |
| Tl 30 | −3.03 | −60.629 | −56.543 | −4.086 |  |
| Tl 31 | −3.03 | −60.629 | −56.544 | −4.086 |  |
| Tl 32 | −1.63 | −60.472 | −56.416 | −4.056 | yes |
| I 13 | −1.26 | −102.370 | −98.266 | −4.105 | yes |
| I 14 | −1.26 | −102.370 | −98.265 | −4.105 | yes |
| Rb 5 | −0.07 | −62.936 | −58.855 | −4.080 | yes |
| Rb 6 | −0.05 | −62.867 | −58.785 | −4.082 | yes |
| I 15 | −0.03 | −101.606 | −97.526 | −4.080 | yes |
| I 16 | −0.03 | −101.606 | −97.526 | −4.080 | yes |
| I 17 | 1.16 | −102.221 | −98.201 | −4.020 | yes |
| I 18 | 1.16 | −102.221 | −98.202 | −4.019 | yes |
| Tl 33 | 1.27 | −60.587 | −56.538 | −4.048 | yes |
| I 19 | 3.15 | −102.368 | −98.222 | −4.146 |  |
| I 20 | 3.15 | −102.368 | −98.221 | −4.147 |  |
| Tl 34 | 3.21 | −60.660 | −56.547 | −4.114 |  |
| Tl 35 | 3.21 | −60.660 | −56.547 | −4.114 |  |
| I 21 | 3.27 | −102.156 | −98.215 | −3.941 |  |
| I 22 | 3.27 | −102.156 | −98.214 | −3.942 |  |
| Mg 3 | 3.34 | −47.023 | −42.990 | −4.033 |  |
| Mg 4 | 3.34 | −47.023 | −42.990 | −4.033 |  |
| Tl 36 | 4.91 | −60.683 | −56.546 | −4.136 |  |
| I 23 | 5.40 | −102.041 | −98.047 | −3.995 |  |
| I 24 | 5.40 | −102.041 | −98.043 | −3.998 |  |
| Hg 27 | 6.34 | −102.604 | −98.462 | −4.142 |  |
| Hg 28 | 6.34 | −102.604 | −98.462 | −4.141 |  |
| I 25 | 6.67 | −102.257 | −98.277 | −3.980 |  |
| I 26 | 6.67 | −102.257 | −98.278 | −3.979 |  |

The 10 inner atoms' mean shift is −4.068 eV, with a scatter of 0.020 about a slope that, if it went on, would drop 0.14 eV from the middle to a side.

So the crystal's valence top lies at 1.261 + (−4.068) = −2.807 eV on the slab's zero. The ionisation energy is 3.337 − (−2.807) = 6.144 eV, as the mean of 5.98 below and 6.31 above. The electron affinity is that less the gap, 6.144 − 2.578 = 3.567 eV.

To test the mesh, the slab's starting geometry is run on 2×2×1 and on 3×3×1. The cores' potentials and the planar averages, on each in turn:

```
 average (electrostatic) potential at core
       1 -47.0425       2 -47.0426       3 -47.0120       4 -47.0123       5 -62.9184
       6 -62.8582       7-101.9481       8-101.9481       9-102.3292      10-102.3292
      11-101.9340      12-101.9340      13-102.3391      14-102.3391      15-101.5641
      16-101.5641      17-102.1988      18-102.1988      19-102.3503      20-102.3503
      21-102.1511      22-102.1511      23-102.0355      24-102.0354      25-102.2505
      26-102.2505      27-102.5910      28-102.5910      29 -60.8355      30 -60.6062
      31 -60.6062      32 -60.4490      33 -60.5457      34 -60.6573      35 -60.6573
      36 -60.8516

−12.97 3.183; −11.47 3.183; −9.97 3.184; −8.47 3.180; −6.97 2.691; −5.47 −2.241; −3.97 −4.331; −2.47 −2.134; −0.97 −3.570; 0.53 −4.401; 2.03 −0.218; 3.53 −8.999; 5.03 −2.233; 6.53 −4.870; 8.03 3.081; 9.53 3.462; 11.03 3.466; 12.53 3.466

 average (electrostatic) potential at core
       1 -47.0425       2 -47.0427       3 -47.0119       4 -47.0122       5 -62.9180
       6 -62.8580       7-101.9492       8-101.9492       9-102.3294      10-102.3294
      11-101.9343      12-101.9343      13-102.3389      14-102.3389      15-101.5631
      16-101.5631      17-102.1984      18-102.1984      19-102.3504      20-102.3504
      21-102.1511      22-102.1511      23-102.0369      24-102.0369      25-102.2499
      26-102.2499      27-102.5902      28-102.5902      29 -60.8352      30 -60.6059
      31 -60.6059      32 -60.4488      33 -60.5459      34 -60.6567      35 -60.6567
      36 -60.8514

−12.97 3.181; −11.47 3.181; −9.97 3.183; −8.47 3.179; −6.97 2.691; −5.47 −2.241; −3.97 −4.331; −2.47 −2.134; −0.97 −3.570; 0.53 −4.400; 2.03 −0.217; 3.53 −8.999; 5.03 −2.233; 6.53 −4.870; 8.03 3.082; 9.53 3.462; 11.03 3.467; 12.53 3.467
```

The vacuum level less the inner cores' mean is 3.325 − (−85.898) = 89.223 eV on the first, and 3.324 − (−85.897) = 89.221 on the second.

At each point of the relaxation the driver returned the mean vacuum level and the held cores' mean potential, in eV.

| Point | Vacuum | Cores | Difference |
| --- | --- | --- | --- |
| 1 | 3.324 | −85.898 | 89.222 |
| 2 | 3.337 | −85.926 | 89.263 |

For both energies the error in eV is 0.020 for the inner cores' scatter, 0.139 for the field inside, 0.041 for the last step of the relaxation and 0.002 for the mesh, which combine as √(0.020² + 0.139² + 0.041² + 0.002²) = 0.146. The slab's highest filled level lies 0.01 eV above the crystal's valence top. Within the atoms' spheres it is 76% I p and 22% Tl s, with 2% on the 33% of the atoms that lie within 2.5 Å of the outermost. The slab's lowest empty level lies 0.29 eV above the crystal's conduction bottom. Within the atoms' spheres it is 46% Hg s, 35% I p and 10% Hg d, with 96% on the 33% of the atoms that lie within 2.5 Å of the outermost.

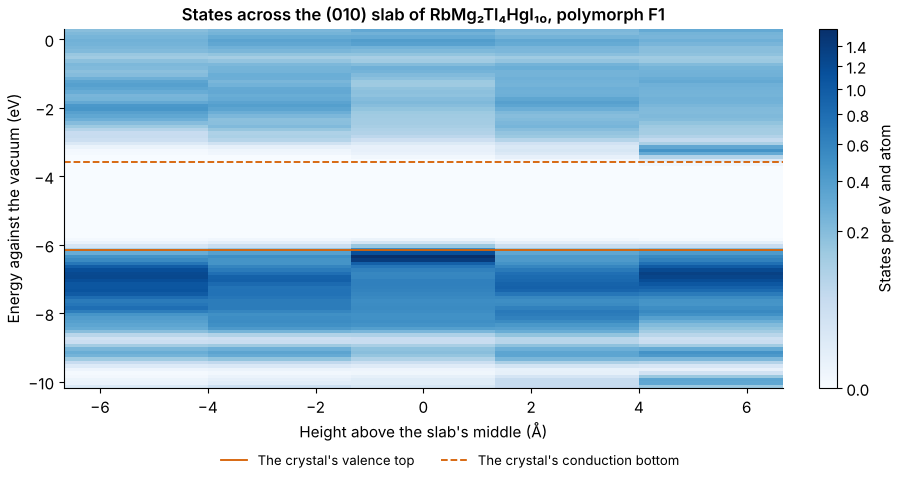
The density of states in slices across the (010) slab in r²SCAN+rVV10, counting only what lies within the atoms' spheres, with each atom shared between its two nearest slices. It comes from a 2×2×1 mesh with each level broadened by a Gaussian of 0.1 eV, so edges are blurred and a wide band can show false dips. The colour scale is stretched at its low end, so that faint states show.

These are the states per eV and atom near the edges, by slices of height in Å. Energies are in eV from the crystal's valence top.

| Energy | −6.7 to −4.0 | −4.0 to −1.3 | −1.3 to 1.3 | 1.3 to 4.0 | 4.0 to 6.7 |
| --- | --- | --- | --- | --- | --- |
| −2.39 | 0.190 | 0.248 | 0.224 | 0.285 | 0.122 |
| −2.19 | 0.338 | 0.501 | 0.480 | 0.437 | 0.207 |
| −1.99 | 0.406 | 0.521 | 0.494 | 0.622 | 0.380 |
| −1.79 | 0.648 | 0.579 | 0.523 | 0.695 | 0.556 |
| −1.59 | 0.718 | 0.666 | 0.530 | 0.538 | 0.463 |
| −1.39 | 0.821 | 0.720 | 0.552 | 0.575 | 0.539 |
| −1.19 | 1.083 | 0.756 | 0.610 | 0.876 | 0.823 |
| −0.99 | 1.060 | 0.834 | 0.629 | 0.912 | 1.049 |
| −0.79 | 1.239 | 0.922 | 0.583 | 0.826 | 1.280 |
| −0.59 | 1.170 | 0.678 | 0.624 | 0.686 | 1.221 |
| −0.39 | 0.703 | 0.467 | 0.951 | 0.480 | 0.770 |
| −0.19 | 0.480 | 0.515 | 1.581 | 0.424 | 0.559 |
| 0.01 | 0.101 | 0.159 | 0.531 | 0.153 | 0.192 |
| 0.21 | 0.002 | 0.005 | 0.022 | 0.005 | 0.005 |
| 0.41 | 0.000 | 0.000 | 0.000 | 0.000 | 0.000 |
| 0.61 | 0.000 | 0.000 | 0.000 | 0.000 | 0.000 |
| 0.81 | 0.000 | 0.000 | 0.000 | 0.000 | 0.000 |
| 1.21 | 0.000 | 0.000 | 0.000 | 0.000 | 0.000 |
| 1.41 | 0.000 | 0.000 | 0.000 | 0.000 | 0.000 |
| 1.61 | 0.000 | 0.000 | 0.000 | 0.000 | 0.000 |
| 1.81 | 0.000 | 0.000 | 0.000 | 0.000 | 0.000 |
| 2.01 | 0.000 | 0.000 | 0.000 | 0.000 | 0.000 |
| 2.21 | 0.000 | 0.000 | 0.000 | 0.000 | 0.000 |
| 2.41 | 0.000 | 0.000 | 0.000 | 0.000 | 0.000 |
| 2.61 | 0.000 | 0.000 | 0.000 | 0.000 | 0.010 |
| 2.81 | 0.000 | 0.000 | 0.002 | 0.011 | 0.304 |
| 3.01 | 0.002 | 0.004 | 0.003 | 0.014 | 0.325 |
| 3.21 | 0.036 | 0.080 | 0.034 | 0.080 | 0.055 |
| 3.41 | 0.045 | 0.096 | 0.088 | 0.162 | 0.116 |
| 3.61 | 0.139 | 0.210 | 0.110 | 0.239 | 0.134 |
| 3.81 | 0.274 | 0.179 | 0.125 | 0.206 | 0.203 |
| 4.01 | 0.373 | 0.275 | 0.139 | 0.215 | 0.209 |
| 4.21 | 0.431 | 0.388 | 0.196 | 0.338 | 0.232 |
| 4.41 | 0.244 | 0.306 | 0.198 | 0.335 | 0.262 |
| 4.61 | 0.292 | 0.318 | 0.182 | 0.268 | 0.252 |
| 4.81 | 0.376 | 0.254 | 0.136 | 0.250 | 0.267 |
| 5.01 | 0.264 | 0.274 | 0.180 | 0.265 | 0.296 |

### The (121) face

The slab has 72 atoms in 2 repeats of the crystal, and as cut is 7.9 Å thick. No thicker one was run in DFT.

This is VASP's electrostatic energy of an electron, averaged over planes, on the slab's own zero. Each pair is a height above the slab's middle in Å and the energy in eV.

```
−11.39 3.009; −10.89 3.009; −10.39 3.008; −9.89 3.009; −9.39 3.009; −8.89 3.009; −8.39 3.009; −7.89 3.009; −7.39 3.009; −6.89 3.008; −6.39 3.001; −5.89 2.970; −5.39 2.831; −4.89 2.238; −4.39 −0.611; −3.89 −4.614; −3.39 −5.345; −2.89 −4.741; −2.39 −5.455; −1.89 −4.365; −1.39 −4.525; −0.89 −6.058; −0.39 −4.318; 0.11 −2.619; 0.61 −5.181; 1.11 −5.347; 1.61 −3.738; 2.11 −5.147; 2.61 −5.538; 3.11 −5.043; 3.61 −5.860; 4.11 −3.808; 4.61 0.615; 5.11 2.337; 5.61 2.706; 6.11 2.791; 6.61 2.810; 7.11 2.814; 7.61 2.815; 8.11 2.816; 8.61 2.816; 9.11 2.816; 9.61 2.816; 10.11 2.816; 10.61 2.816; 11.11 2.815; 11.61 2.815
```

The vacuum level, read 1.5 Å from the cell's edge, is 3.008 eV below the slab and 2.816 above it. It changes by 0.000 eV over the next 0.7 Å inward.

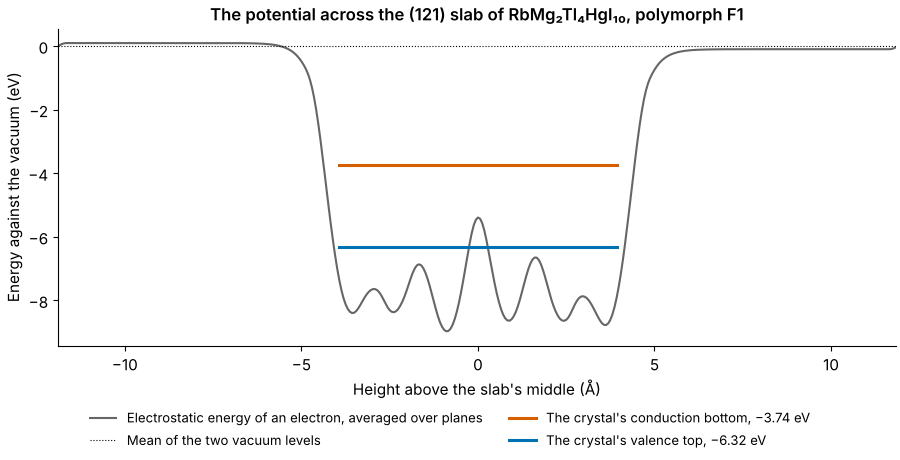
The potential across the (121) slab in r²SCAN+rVV10, with the crystal's band edges placed on it.

VASP printed the potential at each atom's core, and the levels at the k-points of the slab's highest filled one and its lowest empty one:

```
 average (electrostatic) potential at core
       1 -47.2435       2 -47.2806       3 -47.4081       4 -47.4282       5 -47.4660
       6 -47.4755       7 -47.4580       8 -47.4346       9 -63.5168      10 -63.5515
      11 -63.5785      12 -63.5937      13-102.3352      14-102.0368      15-102.3726
      16-102.4511      17-102.0539      18-102.4395      19-102.3187      20-102.3198
      21-102.8182      22-102.0574      23-102.0751      24-102.6564      25-103.0117
      26-102.8397      27-102.6578      28-102.8588      29-102.8178      30-102.5506
      31-102.9821      32-102.8515      33-102.9591      34-102.8640      35-102.9011
      36-102.9154      37-102.8344      38-102.9004      39-102.9686      40-103.0284
      41-103.0272      42-101.9094      43-102.0593      44-102.8848      45-102.4650
      46-102.3459      47-102.2578      48-102.4965      49-102.5031      50-102.4268
      51-102.4507      52-102.4742      53-103.0223      54-103.0383      55-103.1217
      56-103.1421      57 -61.3106      58 -61.4181      59 -61.3136      60 -61.2567
      61 -60.8982      62 -61.2020      63 -61.1698      64 -61.0638      65 -61.1659
      66 -61.1504      67 -61.1516      68 -61.3625      69 -61.1602      70 -61.3404
      71 -61.4630      72 -61.6191

 k-point     1 :       0.0000    0.0000    0.0000
  band No.  band energies     occupation 
    324      -3.3741      2.00000
    325      -3.3577      2.00000
    326      -3.2530      2.00000
    327      -0.8410      0.00000
    328      -0.5526      0.00000
    329      -0.3078      0.00000
```

The potential at each atom's core, in eV, is compared with that at the same site of the crystal. The atoms marked as inner give the shift between the two zeros, and the others show how far the face's influence reaches.

| Atom | Height (Å) | In the slab | In the crystal | Shift | Inner |
| --- | --- | --- | --- | --- | --- |
| I 13 | −3.82 | −102.335 | −98.240 | −4.096 |  |
| I 17 | −3.81 | −102.054 | −98.106 | −3.948 |  |
| I 15 | −3.77 | −102.373 | −98.222 | −4.150 |  |
| I 14 | −3.73 | −102.037 | −98.079 | −3.958 |  |
| I 18 | −3.72 | −102.439 | −98.201 | −4.238 |  |
| I 16 | −3.70 | −102.451 | −98.202 | −4.249 |  |
| I 20 | −3.67 | −102.320 | −98.241 | −4.079 |  |
| I 19 | −3.61 | −102.319 | −98.215 | −4.104 |  |
| Tl 58 | −3.28 | −61.418 | −56.547 | −4.872 |  |
| Tl 57 | −3.25 | −61.311 | −56.538 | −4.772 |  |
| Tl 59 | −3.25 | −61.314 | −56.544 | −4.770 |  |
| I 21 | −2.66 | −102.818 | −98.278 | −4.540 |  |
| Mg 1 | −2.48 | −47.243 | −43.035 | −4.209 |  |
| Mg 2 | −2.47 | −47.281 | −43.036 | −4.245 |  |
| Mg 3 | −2.34 | −47.408 | −42.990 | −4.418 |  |
| I 23 | −2.32 | −102.075 | −97.526 | −4.549 |  |
| Hg 54 | −2.32 | −103.038 | −98.462 | −4.576 |  |
| I 24 | −2.30 | −102.656 | −98.277 | −4.380 |  |
| Mg 4 | −2.29 | −47.428 | −42.990 | −4.438 |  |
| I 22 | −2.29 | −102.057 | −97.526 | −4.532 |  |
| Rb 10 | −2.28 | −63.551 | −58.785 | −4.767 |  |
| Hg 53 | −2.23 | −103.022 | −98.462 | −4.561 |  |
| Rb 9 | −2.22 | −63.517 | −58.855 | −4.661 |  |
| Tl 60 | −2.06 | −61.257 | −56.670 | −4.587 |  |
| Tl 61 | −1.12 | −60.898 | −56.416 | −4.482 | yes |
| Tl 62 | −1.08 | −61.202 | −56.547 | −4.655 | yes |
| Tl 63 | −1.01 | −61.170 | −56.546 | −4.624 | yes |
| I 25 | −0.89 | −103.012 | −98.221 | −4.791 | yes |
| I 26 | −0.86 | −102.840 | −98.043 | −4.796 | yes |
| Tl 64 | −0.86 | −61.064 | −56.543 | −4.520 | yes |
| I 27 | −0.86 | −102.658 | −98.079 | −4.579 | yes |
| I 28 | −0.86 | −102.859 | −98.266 | −4.593 | yes |
| I 29 | −0.86 | −102.818 | −98.265 | −4.553 | yes |
| I 30 | −0.76 | −102.551 | −98.104 | −4.446 | yes |
| I 31 | −0.71 | −102.982 | −98.214 | −4.769 | yes |
| I 32 | −0.66 | −102.852 | −98.047 | −4.805 | yes |
| I 33 | 0.66 | −102.959 | −98.240 | −4.720 | yes |
| I 34 | 0.70 | −102.864 | −98.079 | −4.785 | yes |
| I 35 | 0.81 | −102.901 | −98.222 | −4.679 | yes |
| I 36 | 0.84 | −102.915 | −98.202 | −4.714 | yes |
| I 37 | 0.85 | −102.834 | −98.106 | −4.729 | yes |
| I 38 | 0.85 | −102.900 | −98.201 | −4.699 | yes |
| I 39 | 0.88 | −102.969 | −98.215 | −4.754 | yes |
| I 40 | 0.91 | −103.028 | −98.241 | −4.788 | yes |
| Tl 65 | 0.92 | −61.166 | −56.538 | −4.627 | yes |
| Tl 66 | 0.92 | −61.150 | −56.547 | −4.604 | yes |
| Tl 67 | 1.11 | −61.152 | −56.544 | −4.608 | yes |
| Tl 68 | 2.08 | −61.362 | −56.670 | −4.692 |  |
| Rb 11 | 2.20 | −63.578 | −58.855 | −4.723 |  |
| Rb 12 | 2.24 | −63.594 | −58.785 | −4.809 |  |
| Hg 56 | 2.24 | −103.142 | −98.462 | −4.680 |  |
| Hg 55 | 2.26 | −103.122 | −98.462 | −4.660 |  |
| Mg 5 | 2.30 | −47.466 | −43.035 | −4.431 |  |
| I 42 | 2.33 | −101.909 | −97.526 | −4.384 |  |
| I 43 | 2.34 | −102.059 | −97.526 | −4.533 |  |
| Mg 6 | 2.37 | −47.475 | −43.036 | −4.440 |  |
| Mg 7 | 2.44 | −47.458 | −42.990 | −4.468 |  |
| Mg 8 | 2.46 | −47.435 | −42.990 | −4.444 |  |
| I 41 | 2.46 | −103.027 | −98.278 | −4.749 |  |
| I 44 | 2.47 | −102.885 | −98.277 | −4.608 |  |
| Tl 69 | 3.13 | −61.160 | −56.416 | −4.744 |  |
| Tl 70 | 3.25 | −61.340 | −56.547 | −4.793 |  |
| Tl 71 | 3.33 | −61.463 | −56.546 | −4.917 |  |
| Tl 72 | 3.34 | −61.619 | −56.543 | −5.076 |  |
| I 46 | 3.72 | −102.346 | −98.043 | −4.302 |  |
| I 49 | 3.72 | −102.503 | −98.265 | −4.238 |  |
| I 45 | 3.74 | −102.465 | −98.221 | −4.244 |  |
| I 47 | 3.75 | −102.258 | −98.079 | −4.179 |  |
| I 48 | 3.76 | −102.496 | −98.266 | −4.231 |  |
| I 52 | 3.79 | −102.474 | −98.047 | −4.427 |  |
| I 50 | 3.81 | −102.427 | −98.104 | −4.323 |  |
| I 51 | 3.83 | −102.451 | −98.214 | −4.237 |  |

The 23 inner atoms' mean shift is −4.666 eV, with a scatter of 0.098 about a slope that, if it went on, would drop 0.15 eV from the middle to a side.

So the crystal's valence top lies at 1.261 + (−4.666) = −3.405 eV on the slab's zero. The ionisation energy is 2.912 − (−3.405) = 6.317 eV, as the mean of 6.41 below and 6.22 above. The electron affinity is that less the gap, 6.317 − 2.578 = 3.739 eV.

At each point of the relaxation the driver returned the mean vacuum level and the held cores' mean potential, in eV.

| Point | Vacuum | Cores | Difference |
| --- | --- | --- | --- |
| 1 | 2.911 | −90.159 | 93.070 |
| 2 | 2.912 | −90.163 | 93.075 |

For both energies the error in eV is 0.098 for the inner cores' scatter, 0.152 for the field inside, 0.005 for the last step of the relaxation and 0.002 for the mesh, which combine as √(0.098² + 0.152² + 0.005² + 0.002²) = 0.181, with the mesh's taken from (010). The slab's highest filled level lies 0.15 eV above the crystal's valence top. Within the atoms' spheres it is 87% I p and 8% Tl s, with 88% on the 68% of the atoms that lie within 2.5 Å of the outermost. The slab's lowest empty level lies 0.01 eV below the crystal's conduction bottom. Within the atoms' spheres it is 45% Hg s, 31% I p and 8% Hg d, with 94% on the 68% of the atoms that lie within 2.5 Å of the outermost.

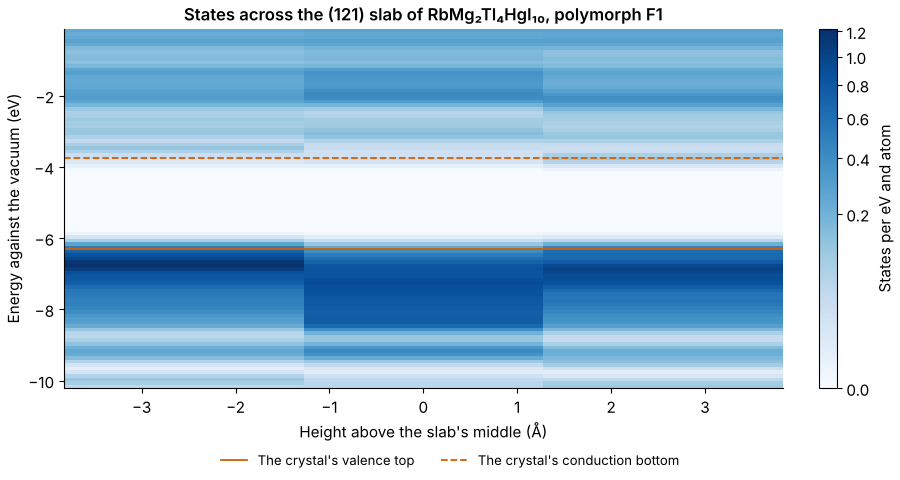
The density of states in slices across the (121) slab in r²SCAN+rVV10, counting only what lies within the atoms' spheres, with each atom shared between its two nearest slices. It comes from a 1×1×1 mesh with each level broadened by a Gaussian of 0.1 eV, so edges are blurred and a wide band can show false dips. The colour scale is stretched at its low end, so that faint states show.

These are the states per eV and atom near the edges, by slices of height in Å. Energies are in eV from the crystal's valence top.

| Energy | −3.8 to −1.3 | −1.3 to 1.3 | 1.3 to 3.8 |
| --- | --- | --- | --- |
| −2.45 | 0.047 | 0.119 | 0.041 |
| −2.25 | 0.121 | 0.399 | 0.171 |
| −2.05 | 0.291 | 0.772 | 0.352 |
| −1.85 | 0.346 | 0.749 | 0.401 |
| −1.65 | 0.452 | 0.776 | 0.493 |
| −1.45 | 0.483 | 0.794 | 0.564 |
| −1.25 | 0.534 | 0.876 | 0.567 |
| −1.05 | 0.627 | 0.889 | 0.752 |
| −0.85 | 0.806 | 0.888 | 0.918 |
| −0.65 | 0.894 | 0.832 | 0.972 |
| −0.45 | 1.224 | 0.817 | 0.938 |
| −0.25 | 0.997 | 0.604 | 0.667 |
| −0.05 | 0.714 | 0.393 | 0.627 |
| 0.15 | 0.268 | 0.115 | 0.207 |
| 0.35 | 0.015 | 0.005 | 0.008 |
| 0.55 | 0.000 | 0.000 | 0.000 |
| 0.75 | 0.000 | 0.000 | 0.000 |
| 0.95 | 0.000 | 0.000 | 0.000 |
| 1.15 | 0.000 | 0.000 | 0.000 |
| 1.35 | 0.000 | 0.000 | 0.000 |
| 1.55 | 0.000 | 0.000 | 0.000 |
| 1.75 | 0.000 | 0.000 | 0.000 |
| 1.95 | 0.000 | 0.000 | 0.000 |
| 2.15 | 0.000 | 0.000 | 0.000 |
| 2.35 | 0.002 | 0.003 | 0.012 |
| 2.55 | 0.020 | 0.030 | 0.116 |
| 2.75 | 0.076 | 0.025 | 0.032 |
| 2.95 | 0.080 | 0.038 | 0.037 |
| 3.15 | 0.072 | 0.124 | 0.119 |
| 3.35 | 0.114 | 0.131 | 0.082 |
| 3.55 | 0.093 | 0.100 | 0.079 |
| 3.75 | 0.083 | 0.068 | 0.096 |
| 3.95 | 0.111 | 0.101 | 0.181 |
| 4.15 | 0.263 | 0.308 | 0.375 |
| 4.35 | 0.309 | 0.438 | 0.344 |
| 4.55 | 0.252 | 0.335 | 0.230 |
| 4.75 | 0.237 | 0.338 | 0.228 |
| 4.95 | 0.292 | 0.366 | 0.266 |

### The (011) face

The slab has 72 atoms in 2 repeats of the crystal, and as cut is 16.4 Å thick. No thicker one was run in DFT.

This is VASP's electrostatic energy of an electron, averaged over planes, on the slab's own zero. Each pair is a height above the slab's middle in Å and the energy in eV.

```
−15.67 3.251; −15.17 3.251; −14.67 3.251; −14.17 3.251; −13.67 3.251; −13.17 3.251; −12.67 3.251; −12.17 3.251; −11.67 3.251; −11.17 3.250; −10.67 3.247; −10.17 3.228; −9.67 3.142; −9.17 2.773; −8.67 0.951; −8.17 −1.412; −7.67 −1.845; −7.17 −1.992; −6.67 −3.772; −6.17 −4.641; −5.67 −4.661; −5.17 −4.261; −4.67 −4.834; −4.17 −6.266; −3.67 −4.704; −3.17 −2.198; −2.67 −3.142; −2.17 −4.932; −1.67 −4.396; −1.17 −2.156; −0.67 −2.062; −0.17 −5.225; 0.33 −5.269; 0.83 −2.850; 1.33 −3.356; 1.83 −4.194; 2.33 −4.131; 2.83 −3.351; 3.33 −3.328; 3.83 −5.280; 4.33 −4.681; 4.83 −1.509; 5.33 −2.001; 5.83 −4.079; 6.33 −3.859; 6.83 −1.277; 7.33 0.572; 7.83 −0.383; 8.33 −0.184; 8.83 2.162; 9.33 3.936; 9.83 4.301; 10.33 4.388; 10.83 4.409; 11.33 4.414; 11.83 4.416; 12.33 4.417; 12.83 4.418; 13.33 4.418; 13.83 4.419; 14.33 4.419; 14.83 4.419; 15.33 4.419; 15.83 4.419
```

The vacuum level, read 1.5 Å from the cell's edge, is 3.251 eV below the slab and 4.419 above it. It changes by 0.000 eV over the next 0.7 Å inward.

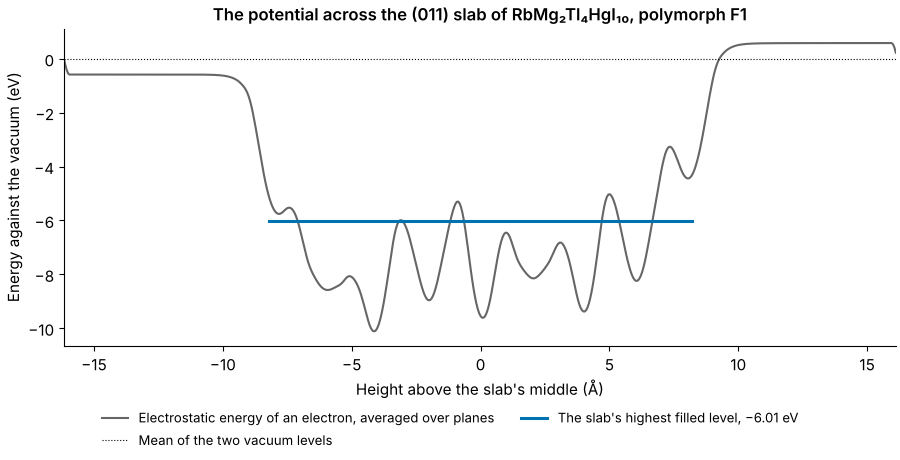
The potential across the (011) slab in r²SCAN+rVV10, with the slab's own highest filled level. The step at the cell's edge is the dipole correction.

VASP printed the potential at each atom's core, and the levels at the k-points of the slab's highest filled one and its lowest empty one:

```
 average (electrostatic) potential at core
       1 -47.0103       2 -47.0051       3 -47.1352       4 -47.1672       5 -46.6951
       6 -46.7074       7 -46.1538       8 -46.1631       9 -63.1037      10 -62.8761
      11 -62.5367      12 -62.2557      13-101.9288      14-102.0509      15-102.4449
      16-102.1161      17-102.1765      18-102.3348      19-102.2346      20-102.4953
      21-102.5849      22-102.5675      23-101.8953      24-102.3206      25-102.1772
      26-102.2784      27-102.2995      28-102.3162      29-102.3709      30-101.9521
      31-102.0905      32-101.3708      33-102.0891      34-101.9552      35-101.8447
      36-101.8536      37-101.9922      38-101.6825      39-101.8752      40-101.6307
      41-101.8145      42-101.5482      43-101.0002      44-101.8027      45-101.5783
      46-101.1933      47-101.3899      48-101.2062      49-101.4556      50-100.7464
      51-101.1258      52-100.8811      53-102.6776      54-102.6538      55-102.0908
      56-102.0296      57 -60.8349      58 -60.8563      59 -60.8233      60 -60.8657
      61 -60.7292      62 -60.6426      63 -60.7208      64 -60.5228      65 -60.1291
      66 -60.1920      67 -60.0827      68 -59.9919      69 -60.1426      70 -59.9363
      71 -59.9389      72 -59.8787

 k-point     2 :       0.5000    0.0000    0.0000
  band No.  band energies     occupation 
    324      -2.2485      2.00000
    325      -2.2201      2.00000
    326      -2.1764      2.00000
    327      -0.2445      0.00000
    328       0.2923      0.00000
    329       0.3742      0.00000
```

The potential at each atom's core, in eV, is compared with that at the same site of the crystal. The atoms marked as inner give the shift between the two zeros, and the others show how far the face's influence reaches.

| Atom | Height (Å) | In the slab | In the crystal | Shift | Inner |
| --- | --- | --- | --- | --- | --- |
| I 14 | −8.06 | −102.051 | −98.221 | −3.830 |  |
| I 15 | −8.05 | −102.445 | −98.278 | −4.167 |  |
| I 13 | −7.93 | −101.929 | −98.079 | −3.850 |  |
| Tl 58 | −7.05 | −60.856 | −56.546 | −4.310 |  |
| Tl 57 | −6.65 | −60.835 | −56.416 | −4.419 |  |
| Hg 53 | −6.61 | −102.678 | −98.462 | −4.215 |  |
| I 16 | −6.60 | −102.116 | −98.241 | −3.875 |  |
| I 17 | −6.49 | −102.177 | −98.202 | −3.975 |  |
| Mg 1 | −6.12 | −47.010 | −43.036 | −3.975 |  |
| Mg 2 | −5.95 | −47.005 | −42.990 | −4.015 |  |
| Rb 9 | −5.71 | −63.104 | −58.855 | −4.248 |  |
| I 19 | −5.51 | −102.235 | −98.215 | −4.020 |  |
| I 18 | −5.45 | −102.335 | −98.106 | −4.229 |  |
| Hg 54 | −5.28 | −102.654 | −98.462 | −4.192 |  |
| Tl 60 | −4.98 | −60.866 | −56.543 | −4.322 |  |
| Tl 59 | −4.83 | −60.823 | −56.547 | −4.276 |  |
| I 21 | −4.33 | −102.585 | −98.277 | −4.308 |  |
| I 20 | −4.22 | −102.495 | −98.201 | −4.294 |  |
| I 23 | −4.13 | −101.895 | −97.526 | −4.370 |  |
| I 22 | −4.13 | −102.567 | −98.240 | −4.328 |  |
| I 24 | −3.81 | −102.321 | −98.266 | −4.055 |  |
| I 25 | −3.68 | −102.177 | −98.043 | −4.134 |  |
| Tl 61 | −2.89 | −60.729 | −56.547 | −4.183 | yes |
| Tl 62 | −2.70 | −60.643 | −56.544 | −4.099 | yes |
| I 26 | −2.38 | −102.278 | −98.104 | −4.174 | yes |
| I 27 | −2.36 | −102.299 | −98.214 | −4.086 | yes |
| Mg 3 | −1.97 | −47.135 | −43.035 | −4.100 | yes |
| Rb 10 | −1.95 | −62.876 | −58.785 | −4.091 | yes |
| Tl 63 | −1.91 | −60.721 | −56.670 | −4.051 | yes |
| Mg 4 | −1.91 | −47.167 | −42.990 | −4.177 | yes |
| I 28 | −1.57 | −102.316 | −98.047 | −4.269 | yes |
| I 29 | −1.49 | −102.371 | −98.265 | −4.106 | yes |
| Tl 64 | −1.14 | −60.523 | −56.538 | −3.984 | yes |
| I 30 | −0.16 | −101.952 | −98.079 | −3.873 | yes |
| I 31 | −0.05 | −102.091 | −98.221 | −3.869 | yes |
| I 32 | 0.09 | −101.371 | −97.526 | −3.845 | yes |
| I 33 | 0.12 | −102.089 | −98.222 | −3.867 | yes |
| I 34 | 0.14 | −101.955 | −98.278 | −3.677 | yes |
| I 35 | 0.16 | −101.845 | −98.079 | −3.766 | yes |
| Tl 65 | 1.10 | −60.129 | −56.416 | −3.713 | yes |
| Tl 66 | 1.19 | −60.192 | −56.546 | −3.646 | yes |
| Hg 55 | 1.44 | −102.091 | −98.462 | −3.628 | yes |
| I 36 | 1.49 | −101.854 | −98.241 | −3.613 | yes |
| I 37 | 1.64 | −101.992 | −98.202 | −3.790 | yes |
| Mg 5 | 1.97 | −46.695 | −43.036 | −3.659 | yes |
| Rb 11 | 2.06 | −62.537 | −58.855 | −3.681 | yes |
| Mg 6 | 2.21 | −46.707 | −42.990 | −3.718 | yes |
| I 38 | 2.59 | −101.683 | −98.106 | −3.577 | yes |
| I 39 | 2.64 | −101.875 | −98.215 | −3.661 | yes |
| Hg 56 | 2.74 | −102.030 | −98.462 | −3.568 | yes |
| Tl 67 | 2.89 | −60.083 | −56.547 | −3.536 | yes |
| Tl 68 | 3.28 | −59.992 | −56.543 | −3.449 |  |
| I 40 | 3.88 | −101.631 | −98.201 | −3.430 |  |
| I 42 | 3.90 | −101.548 | −98.240 | −3.309 |  |
| I 41 | 3.96 | −101.814 | −98.277 | −3.538 |  |
| I 43 | 4.11 | −101.000 | −97.526 | −3.475 |  |
| I 44 | 4.13 | −101.803 | −98.266 | −3.537 |  |
| I 45 | 4.42 | −101.578 | −98.043 | −3.535 |  |
| Tl 69 | 5.05 | −60.143 | −56.547 | −3.596 |  |
| I 46 | 5.69 | −101.193 | −98.104 | −3.089 |  |
| I 47 | 5.72 | −101.390 | −98.214 | −3.176 |  |
| Tl 71 | 5.92 | −59.939 | −56.670 | −3.269 |  |
| Tl 70 | 5.92 | −59.936 | −56.544 | −3.393 |  |
| Rb 12 | 6.12 | −62.256 | −58.785 | −3.471 |  |
| Mg 8 | 6.12 | −46.163 | −42.990 | −3.173 |  |
| Mg 7 | 6.28 | −46.154 | −43.035 | −3.119 |  |
| I 48 | 6.34 | −101.206 | −98.047 | −3.159 |  |
| I 49 | 6.65 | −101.456 | −98.265 | −3.190 |  |
| Tl 72 | 7.31 | −59.879 | −56.538 | −3.340 |  |
| I 51 | 8.07 | −101.126 | −98.222 | −2.904 |  |
| I 52 | 8.18 | −100.881 | −98.079 | −2.802 |  |
| I 50 | 8.26 | −100.746 | −97.526 | −3.221 |  |

The 29 inner atoms' mean shift is −3.862 eV, with a scatter of 0.076 about a slope that, if it went on, would drop 0.93 eV from the middle to a side.

No band edges are taken from this face, since its two sides differ, and its middle holds a field of about 0.1 V/Å, in a slab 16 Å thick. Its own highest filled level lies 5.43 and 6.59 eV under the vacuum below and above.

### The hybrid's correction

A semilocal functional usually puts a crystal's filled levels too high and its gap too narrow. The effect of the hybrid HSE06 is found on a thin slab of 36 atoms cut on (010) and relaxed in PET-MAD, and on the crystal. Each is run in both functionals at one geometry, cutoff (500 eV) and mesh, so that those errors cancel. The slab gives the move of the valence top against the vacuum, and the crystal the change of the gap.

The thin slab in r²SCAN+rVV10, with its cycles, its levels at the two edges and its planar average:

```
       N       E                     dE             d eps       ncg     rms          rms(c)
DAV:   1     0.272736120477E+04    0.27274E+04   -0.13473E+05   495   0.120E+03
DAV:   2    -0.374309533961E+03   -0.31017E+04   -0.28934E+04   420   0.439E+02
DAV:   3    -0.108586954636E+04   -0.71156E+03   -0.67656E+03   750   0.232E+02
DAV:   4    -0.116594876289E+04   -0.80079E+02   -0.78908E+02   735   0.807E+01
DAV:   5    -0.116908259762E+04   -0.31338E+01   -0.31147E+01   705   0.197E+01
DAV:   6    -0.116948220366E+04   -0.39961E+00   -0.39923E+00   750   0.325E+00    0.125E+02
DAV:   7    -0.108757676551E+04    0.81905E+02   -0.25657E+01   585   0.270E+01    0.314E+01
DAV:   8    -0.108706360105E+04    0.51316E+00   -0.13548E+00   705   0.330E+00    0.291E+01
DAV:   9    -0.108509483670E+04    0.19688E+01   -0.27254E+00   660   0.559E+00    0.237E+01
DAV:  10    -0.108712268745E+04   -0.20279E+01   -0.16102E+01   630   0.141E+01    0.122E+01
DAV:  11    -0.108683656123E+04    0.28613E+00   -0.38957E+00   600   0.464E+00    0.116E+01
DAV:  12    -0.108750528764E+04   -0.66873E+00   -0.40486E-01   750   0.242E+00    0.923E+00
DAV:  13    -0.108573805203E+04    0.17672E+01   -0.11658E+00   660   0.634E+00    0.888E+00
DAV:  14    -0.108499297924E+04    0.74507E+00   -0.27939E+00   675   0.651E+00    0.467E+00
DAV:  15    -0.108504840624E+04   -0.55427E-01   -0.62566E-01   585   0.160E+00    0.433E+00
DAV:  16    -0.108505158083E+04   -0.31746E-02   -0.59472E-02   825   0.793E-01    0.443E+00
DAV:  17    -0.108505017119E+04    0.14096E-02   -0.54213E-03   675   0.317E-01    0.319E+00
DAV:  18    -0.108505070155E+04   -0.53036E-03   -0.38585E-02   615   0.106E+00    0.257E+00
DAV:  19    -0.108505265412E+04   -0.19526E-02   -0.17889E-02   645   0.378E-01    0.270E+00
DAV:  20    -0.108505231117E+04    0.34295E-03   -0.13746E-03   615   0.149E-01    0.248E+00
DAV:  21    -0.108505189706E+04    0.41411E-03   -0.66748E-04   600   0.859E-02    0.184E+00
DAV:  22    -0.108505338381E+04   -0.14868E-02   -0.11164E-02   615   0.353E-01    0.824E-01
DAV:  23    -0.108505371158E+04   -0.32777E-03   -0.48996E-03   615   0.162E-01    0.206E+00
DAV:  24    -0.108505351487E+04    0.19672E-03   -0.47159E-04   615   0.974E-02    0.193E+00
DAV:  25    -0.108505266812E+04    0.84674E-03   -0.10189E-03   570   0.114E-01    0.112E+00
DAV:  26    -0.108505191198E+04    0.75614E-03   -0.22159E-03   630   0.167E-01    0.287E-01
DAV:  27    -0.108505188404E+04    0.27942E-04   -0.97767E-04   570   0.889E-02    0.774E-02
DAV:  28    -0.108505189083E+04   -0.67910E-05   -0.14265E-04   570   0.430E-02    0.261E-01
DAV:  29    -0.108505178833E+04    0.10249E-03   -0.64477E-05   420   0.275E-02    0.209E-01
DAV:  30    -0.108505180834E+04   -0.20003E-04   -0.26449E-03   525   0.139E-01    0.586E-01
DAV:  31    -0.108505200592E+04   -0.19758E-03   -0.29844E-04   615   0.560E-02    0.426E-01
DAV:  32    -0.108505207123E+04   -0.65315E-04   -0.61502E-05   525   0.248E-02    0.221E-01
DAV:  33    -0.108505237933E+04   -0.30809E-03   -0.11372E-04   450   0.324E-02    0.254E-01
DAV:  34    -0.108505406630E+04   -0.16870E-02   -0.46426E-04   585   0.816E-02    0.515E-02
DAV:  35    -0.108505418114E+04   -0.11484E-03   -0.87297E-05   510   0.252E-02    0.943E-02
DAV:  36    -0.108505431563E+04   -0.13450E-03   -0.55463E-06   345   0.124E-02    0.922E-02
DAV:  37    -0.108505513393E+04   -0.81829E-03   -0.40192E-05   450   0.248E-02    0.207E-01
DAV:  38    -0.108505612118E+04   -0.98726E-03   -0.45969E-05   465   0.242E-02    0.271E-01
DAV:  39    -0.108505641424E+04   -0.29306E-03   -0.15823E-05   375   0.149E-02    0.264E-01
DAV:  40    -0.108505681337E+04   -0.39913E-03   -0.19772E-05   360   0.202E-02    0.149E-01
DAV:  41    -0.108505709691E+04   -0.28353E-03   -0.35007E-05   465   0.174E-02    0.108E-01
DAV:  42    -0.108505716979E+04   -0.72885E-04   -0.56401E-06   330   0.153E-02    0.961E-02
DAV:  43    -0.108505726803E+04   -0.98241E-04   -0.36796E-06   330   0.120E-02    0.835E-02
DAV:  44    -0.108505749110E+04   -0.22307E-03   -0.18763E-05   420   0.145E-02    0.806E-02
DAV:  45    -0.108505760146E+04   -0.11036E-03   -0.85561E-06   405   0.107E-02    0.941E-02
DAV:  46    -0.108505764013E+04   -0.38669E-04   -0.25965E-06   330   0.841E-03    0.925E-02
DAV:  47    -0.108505766023E+04   -0.20097E-04   -0.14398E-06   345   0.847E-03    0.912E-02
DAV:  48    -0.108505769218E+04   -0.31948E-04   -0.40134E-06   345   0.868E-03    0.456E-02
DAV:  49    -0.108505770607E+04   -0.13892E-04   -0.21925E-06   345   0.885E-03    0.280E-02
DAV:  50    -0.108505770757E+04   -0.15035E-05   -0.13030E-06   315   0.680E-03
   1 F= -.10850577E+04 E0= -.10850577E+04  d E =-.228984-109

 k-point     1 :       0.0000    0.0000    0.0000
  band No.  band energies     occupation 
    161      -2.9361      2.00000
    162      -2.9112      2.00000
    163      -2.8084      2.00000
    164       0.0797      0.00000
    165       0.4696      0.00000
    166       0.6103      0.00000

−13.97 3.183; −13.47 3.183; −12.97 3.183; −12.47 3.183; −11.97 3.183; −11.47 3.183; −10.97 3.183; −10.47 3.183; −9.97 3.183; −9.47 3.182; −8.97 3.182; −8.47 3.178; −7.97 3.159; −7.47 3.073; −6.97 2.685; −6.47 1.546; −5.97 −1.209; −5.47 −2.251; −4.97 −0.338; −4.47 0.785; −3.97 −4.324; −3.47 −9.746; −2.97 −8.012; −2.47 −2.112; −1.97 −1.189; −1.47 −3.112; −0.97 −3.583; −0.47 −4.422; 0.03 −5.128; 0.53 −4.413; 1.03 −3.652; 1.53 −2.328; 2.03 −0.200; 2.53 −3.660; 3.03 −9.660; 3.53 −8.984; 4.03 −2.555; 4.53 −0.080; 5.03 −2.230; 5.53 −3.661; 6.03 −4.561; 6.53 −4.882; 7.03 −2.238; 7.53 1.691; 8.03 3.078; 8.53 3.377; 9.03 3.445; 9.53 3.460; 10.03 3.464; 10.53 3.465; 11.03 3.465; 11.53 3.465; 12.03 3.465; 12.53 3.466; 13.03 3.466; 13.53 3.466; 14.03 3.466
```

The crystal in r²SCAN+rVV10:

```
       N       E                     dE             d eps       ncg     rms          rms(c)
DAV:   1    -0.108673572675E+04   -0.10867E+04   -0.67915E+00  1965   0.113E+01    0.174E+01
DAV:   2    -0.108675373421E+04   -0.18007E-01   -0.65673E-01  2760   0.347E+00    0.870E+00
DAV:   3    -0.108675004087E+04    0.36933E-02   -0.14531E-01  2715   0.116E+00    0.101E+01
DAV:   4    -0.108675118900E+04   -0.11481E-02   -0.30258E-02  2460   0.680E-01    0.205E+00
DAV:   5    -0.108675618731E+04   -0.49983E-02   -0.46847E-02  2760   0.227E-01    0.196E+01
DAV:   6    -0.108674612760E+04    0.10060E-01   -0.49357E-02  2280   0.493E-01    0.284E+00
DAV:   7    -0.108674869764E+04   -0.25700E-02   -0.26679E-02  2850   0.152E-01    0.308E+00
DAV:   8    -0.108674878489E+04   -0.87248E-04   -0.13794E-03  2475   0.575E-02    0.350E+00
DAV:   9    -0.108674853785E+04    0.24704E-03   -0.37191E-04  2190   0.476E-02    0.184E+00
DAV:  10    -0.108674850982E+04    0.28022E-04   -0.55633E-04  2325   0.251E-02    0.562E-02
DAV:  11    -0.108674851562E+04   -0.57986E-05   -0.32143E-05  1335   0.135E-02
   1 F= -.10867485E+04 E0= -.10867485E+04  d E =-.228950E-30

 k-point     4 :       0.5000    0.5000    0.0000
  band No.  band energies     occupation 
    161       1.1636      2.00000
    162       1.2229      2.00000
    163       1.2783      2.00000
    164       3.7232      0.00000
    165       4.5489      0.00000
    166       4.6598      0.00000
```

The thin slab in HSE06, with its cycles, its levels at the two edges and its planar average:

```
       N       E                     dE             d eps       ncg     rms          rms(c)
DAV:   1    -0.108020857662E+03   -0.10802E+03   -0.91413E+00   570   0.142E+01    0.148E+01
DAV:   2    -0.108128523931E+03   -0.10767E+00   -0.84822E-01   660   0.311E+00    0.126E+01
DAV:   3    -0.108073482209E+03    0.55042E-01   -0.56451E-01   660   0.497E+00    0.180E+00
DAV:   4    -0.108065200794E+03    0.82814E-02   -0.55251E-02   630   0.117E+00    0.728E-01
DAV:   5    -0.108060954499E+03    0.42463E-02   -0.96238E-03   750   0.574E-01    0.593E-01
DAV:   6    -0.108059396106E+03    0.15584E-02   -0.28967E-03   690   0.296E-01    0.398E-01
DAV:   7    -0.108058503712E+03    0.89239E-03   -0.55168E-03   630   0.443E-01    0.861E-02
DAV:   8    -0.108058696658E+03   -0.19295E-03   -0.73903E-04   660   0.930E-02    0.105E-01
DAV:   9    -0.108058732674E+03   -0.36017E-04   -0.69514E-05   720   0.385E-02    0.121E-01
DAV:  10    -0.108058728299E+03    0.43754E-05   -0.45075E-06   390   0.654E-03    0.125E-01
DAV:  11    -0.108058719404E+03    0.88947E-05   -0.27180E-06   360   0.774E-03    0.141E-01
DAV:  12    -0.108058935957E+03   -0.21655E-03   -0.34198E-04   660   0.997E-02    0.792E-02
DAV:  13    -0.108058999899E+03   -0.63942E-04   -0.27845E-04   600   0.250E-02    0.991E-02
DAV:  14    -0.108058977029E+03    0.22870E-04   -0.37957E-06   390   0.110E-02    0.716E-02
DAV:  15    -0.108058985375E+03   -0.83458E-05   -0.23219E-05   420   0.114E-02    0.422E-02
DAV:  16    -0.108059056918E+03   -0.71543E-04   -0.15934E-05   450   0.168E-02    0.357E-02
DAV:  17    -0.108059132814E+03   -0.75895E-04   -0.13333E-05   480   0.760E-03    0.167E-02
DAV:  18    -0.108059195327E+03   -0.62514E-04   -0.17068E-05   570   0.850E-03    0.324E-02
DAV:  19    -0.108059224815E+03   -0.29487E-04   -0.15602E-06   330   0.396E-03    0.300E-02
DAV:  20    -0.108059321741E+03   -0.96926E-04   -0.15064E-05   360   0.119E-02    0.776E-03
DAV:  21    -0.108059353594E+03   -0.31853E-04   -0.13810E-05   540   0.759E-03    0.110E-02
DAV:  22    -0.108059355372E+03   -0.17782E-05   -0.29358E-07   390   0.265E-03
   1 F= -.10805936E+03 E0= -.10805936E+03  d E =-.543714E-23

 k-point     1 :       0.0000    0.0000    0.0000
  band No.  band energies     occupation 
    161      -3.2656      2.00000
    162      -3.2328      2.00000
    163      -3.1107      2.00000
    164       0.3940      0.00000
    165       0.5864      0.00000
    166       0.7438      0.00000

−13.97 3.166; −13.47 3.166; −12.97 3.166; −12.47 3.165; −11.97 3.165; −11.47 3.165; −10.97 3.165; −10.47 3.165; −9.97 3.165; −9.47 3.165; −8.97 3.164; −8.47 3.160; −7.97 3.140; −7.47 3.053; −6.97 2.668; −6.47 1.530; −5.97 −1.211; −5.47 −2.246; −4.97 −0.332; −4.47 0.795; −3.97 −4.299; −3.47 −9.703; −2.97 −7.972; −2.47 −2.095; −1.97 −1.181; −1.47 −3.104; −0.97 −3.581; −0.47 −4.411; 0.03 −5.109; 0.53 −4.404; 1.03 −3.643; 1.53 −2.320; 2.03 −0.196; 2.53 −3.637; 3.03 −9.612; 3.53 −8.946; 4.03 −2.539; 4.53 −0.078; 5.03 −2.225; 5.53 −3.658; 6.03 −4.554; 6.53 −4.872; 7.03 −2.239; 7.53 1.679; 8.03 3.069; 8.53 3.368; 9.03 3.437; 9.53 3.454; 10.03 3.458; 10.53 3.459; 11.03 3.459; 11.53 3.460; 12.03 3.460; 12.53 3.461; 13.03 3.461; 13.53 3.461; 14.03 3.461
```

The crystal in HSE06:

```
       N       E                     dE             d eps       ncg     rms          rms(c)
DAV:   1    -0.107511566549E+03   -0.10751E+03   -0.91180E+00  2370   0.143E+01    0.146E+01
DAV:   2    -0.107626640416E+03   -0.11507E+00   -0.86608E-01  2520   0.317E+00    0.126E+01
DAV:   3    -0.107570213431E+03    0.56427E-01   -0.49235E-01  2550   0.479E+00    0.122E+00
DAV:   4    -0.107565582964E+03    0.46305E-02   -0.48455E-02  2550   0.979E-01    0.731E-01
DAV:   5    -0.107561406523E+03    0.41764E-02   -0.83319E-03  2820   0.561E-01    0.647E-01
DAV:   6    -0.107559967695E+03    0.14388E-02   -0.21292E-03  2910   0.266E-01    0.480E-01
DAV:   7    -0.107558648948E+03    0.13187E-02   -0.62782E-03  2550   0.504E-01    0.102E-01
DAV:   8    -0.107558773374E+03   -0.12443E-03   -0.70262E-04  2850   0.983E-02    0.130E-01
DAV:   9    -0.107558761780E+03    0.11594E-04   -0.28065E-05  2640   0.230E-02    0.126E-01
DAV:  10    -0.107558656381E+03    0.10540E-03   -0.12411E-04  2460   0.784E-02    0.505E-02
DAV:  11    -0.107558670896E+03   -0.14515E-04   -0.21858E-04  2490   0.559E-02    0.275E-02
DAV:  12    -0.107558675117E+03   -0.42212E-05   -0.20610E-05  2010   0.117E-02    0.362E-02
DAV:  13    -0.107558679254E+03   -0.41366E-05   -0.23989E-06  1410   0.744E-03    0.505E-02
DAV:  14    -0.107558666383E+03    0.12871E-04   -0.23015E-05  2100   0.210E-02    0.263E-02
DAV:  15    -0.107558668337E+03   -0.19534E-05   -0.15943E-05  2010   0.100E-02
   1 F= -.10755867E+03 E0= -.10755867E+03  d E =-.615125E-93

 k-point     4 :       0.5000    0.5000    0.0000
  band No.  band energies     occupation 
    161       0.8470      2.00000
    162       0.8956      2.00000
    163       0.9886      2.00000
    164       3.9732      0.00000
    165       4.6416      0.00000
    166       4.7633      0.00000
```

| eV | r²SCAN+rVV10 | HSE06 |
| --- | --- | --- |
| Slab (1×1×1): vacuum level | 3.325 | 3.313 |
| Slab: highest filled level | −2.808 | −3.111 |
| Slab: their difference | 6.133 | 6.424 |
| Crystal (2×2×1): highest filled level | 1.278 | 0.989 |
| Crystal: lowest empty level | 3.723 | 3.973 |
| Crystal: gap on that mesh | 2.445 | 2.984 |

HSE06 changes the ionisation energy by 6.424 − 6.133 = +0.291 eV, and the gap by +0.539 eV, to 3.12. The electron affinity therefore changes by −0.248 eV. These changes are applied to every face, which assumes that the thin slab's levels respond as the crystal's do. As a test, the thin slab's own gap goes from 2.888 to 3.505 eV, a change that differs from the crystal's by 0.078 eV. That is taken as the error of the shift, though it tests the gap and not the valence top alone.

### The alignment

| Face | Ionisation energy, r²SCAN+rVV10 (eV) | Electron affinity (eV) | Ionisation energy, shifted by HSE06 (eV) | Electron affinity (eV) |
| --- | --- | --- | --- | --- |
| (010) | 6.14 | 3.57 | 6.44 | 3.32 |
| (121) | 6.32 | 3.74 | 6.61 | 3.49 |

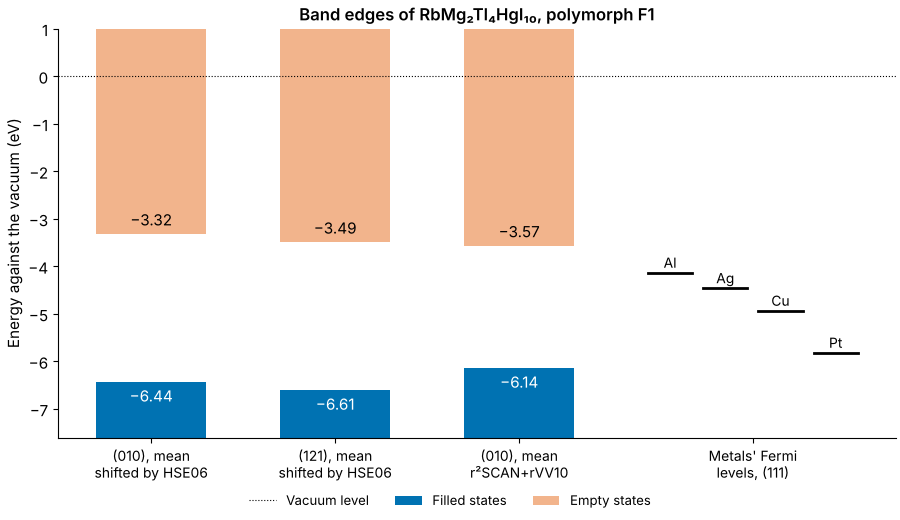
The band edges against the vacuum, face by face, beside the Fermi levels of metals as calculated in r²SCAN+rVV10. A mean is that of a slab's two unlike sides.

In r²SCAN+rVV10 the (010) slab has no state as much as 0.15 eV inside the crystal's gap, on its k-mesh.

By the Schottky–Mott rule a metal of work function Φ has a barrier of Φ less the affinity for electrons, and of the ionisation energy less Φ for holes. A negative barrier means that carriers spill in. Real interfaces have states of their own, which draw the barriers toward a common value. The metals' work functions come from (111) slabs, calculated in r²SCAN+rVV10 by the same method. For each, the Fermi level and the planar average were:

```
Al, 9 layers, 20×20×1 mesh

 E-fermi :   4.0038     XC(G=0):  -7.6679     alpha+bet : -9.9940

−14.64 8.146; −13.14 8.146; −11.64 8.032; −10.14 3.371; −8.64 −3.695; −7.14 −11.490; −5.64 3.044; −4.14 −6.661; −2.64 −9.401; −1.14 3.188; 0.36 −9.142; 1.86 −6.858; 3.36 3.047; 4.86 −11.383; 6.36 −4.547; 7.86 2.814; 9.36 −13.411; 10.86 7.278; 12.36 8.130; 13.86 8.147; 15.36 8.145
```

So Al has 8.146 − (4.004) = 4.14 eV.

```
Ag, 9 layers, 20×20×1 mesh

 E-fermi :   3.0705     XC(G=0):  -8.9833     alpha+bet : -6.3007

−15.12 7.538; −13.62 7.537; −12.12 7.489; −10.62 5.384; −9.12 −10.134; −7.62 −4.396; −6.12 2.654; −4.62 −13.264; −3.12 0.235; −1.62 −0.237; −0.12 −13.071; 1.38 2.918; 2.88 −5.026; 4.38 −9.917; 5.88 3.656; 7.38 −9.875; 8.88 −4.741; 10.38 3.585; 11.88 7.450; 13.38 7.536; 14.88 7.538
```

So Ag has 7.538 − (3.070) = 4.47 eV.

```
Cu, 10 layers, 22×22×1 mesh

 E-fermi :   1.7365     XC(G=0):  -9.4817     alpha+bet : -7.3724

−14.81 6.679; −13.31 6.674; −11.81 6.627; −10.31 4.255; −8.81 −5.879; −7.31 −8.695; −5.81 −1.137; −4.31 0.255; −2.81 −7.567; −1.31 −7.301; 0.19 0.661; 1.69 −1.623; 3.19 −9.003; 4.69 −5.147; 6.19 1.355; 7.69 −3.765; 9.19 −9.046; 10.69 5.743; 12.19 6.656; 13.69 6.675; 15.19 6.680
```

So Cu has 6.679 − (1.736) = 4.94 eV.

```
Pt, 9 layers, 20×20×1 mesh

 E-fermi :   4.3449     XC(G=0): -10.1580     alpha+bet : -9.2344

−14.69 10.172; −13.19 10.170; −11.69 10.127; −10.19 6.765; −8.69 −10.223; −7.19 −10.721; −5.69 3.965; −4.19 −12.144; −2.69 −10.215; −1.19 3.995; 0.31 −12.902; 1.81 −9.117; 3.31 3.831; 4.81 −13.684; 6.31 −8.427; 7.81 4.113; 9.31 −14.334; 10.81 9.616; 12.31 10.164; 13.81 10.171; 15.31 10.172
```

So Pt has 10.172 − (4.345) = 5.83 eV.

The barriers are those on (010), as the mean of its two sides, in the HSE06-shifted levels, whose ionisation energy is 6.44 eV and affinity 3.32 eV. Another face's differ as its edges do.

| Metal | Φ on (111) (eV) | Barrier for electrons (eV) | Barrier for holes (eV) |
| --- | --- | --- | --- |
| Al | 4.14 | 0.82 | 2.29 |
| Ag | 4.47 | 1.15 | 1.97 |
| Cu | 4.94 | 1.62 | 1.49 |
| Pt | 5.83 | 2.51 | 0.61 |

### Other orderings of this polymorph

#### F1-2

It stands for 27% of the weight at 300 K. For its crystal VASP printed:

```
 average (electrostatic) potential at core
       1 -42.9604       2 -43.0098       3 -42.9603       4 -43.0099       5 -58.8175
       6 -58.8384       7 -98.0104       8 -98.0201       9 -98.2068      10 -98.2669
      11 -97.4878      12 -98.2513      13 -97.4907      14 -98.2502      15 -98.1252
      16 -98.1807      17 -98.1227      18 -98.1803      19 -98.0192      20 -98.1938
      21 -98.1988      22 -98.2052      23 -98.0115      24 -98.2690      25 -98.1991
      26 -98.1968      27 -98.4438      28 -98.4442      29 -56.5898      30 -56.5101
      31 -56.5071      32 -56.5092      33 -56.5065      34 -56.4558      35 -56.5577
      36 -56.3324

 k-point    10 :      -0.3333    0.3333    0.5000
  band No.  band energies     occupation 
    161       1.1991      2.00000
    162       1.2106      2.00000
    163       1.2957      2.00000
    164       3.9718      0.00000
    165       4.5574      0.00000
    166       4.5815      0.00000

 k-point     5 :      -0.3333    0.3333    0.0000
  band No.  band energies     occupation 
    161       1.1205      2.00000
    162       1.2498      2.00000
    163       1.2896      2.00000
    164       3.9435      0.00000
    165       4.5545      0.00000
    166       4.7066      0.00000
```

With the k-points of its band structure as well, its valence top is 1.296 eV, and its gap is 2.648 eV.

##### The (1 1 −2) face of F1-2

The slab has 72 atoms in 2 repeats of the crystal, and as cut is 7.8 Å thick. No thicker one was run in DFT.

This is VASP's electrostatic energy of an electron, averaged over planes, on the slab's own zero. Each pair is a height above the slab's middle in Å and the energy in eV.

```
−11.36 3.000; −10.86 3.000; −10.36 3.000; −9.86 3.000; −9.36 3.000; −8.86 3.000; −8.36 3.000; −7.86 3.000; −7.36 2.999; −6.86 2.997; −6.36 2.988; −5.86 2.949; −5.36 2.773; −4.86 2.042; −4.36 −1.331; −3.86 −4.999; −3.36 −5.227; −2.86 −4.852; −2.36 −5.457; −1.86 −4.104; −1.36 −4.694; −0.86 −6.011; −0.36 −3.876; 0.14 −2.845; 0.64 −5.430; 1.14 −5.142; 1.64 −3.760; 2.14 −5.339; 2.64 −5.293; 3.14 −5.013; 3.64 −5.797; 4.14 −3.279; 4.64 1.051; 5.14 2.448; 5.64 2.759; 6.14 2.829; 6.64 2.845; 7.14 2.849; 7.64 2.849; 8.14 2.850; 8.64 2.850; 9.14 2.850; 9.64 2.850; 10.14 2.849; 10.64 2.849; 11.14 2.849
```

The vacuum level, read 1.5 Å from the cell's edge, is 3.000 eV below the slab and 2.850 above it. It changes by 0.000 eV over the next 0.7 Å inward.

VASP printed the potential at each atom's core, and the levels at the k-points of the slab's highest filled one and its lowest empty one:

```
 average (electrostatic) potential at core
       1 -47.2598       2 -47.2694       3 -47.3775       4 -47.3917       5 -47.4052
       6 -47.4139       7 -47.4192       8 -47.4198       9 -63.5079      10 -63.6518
      11 -63.5200      12 -63.7152      13-102.4129      14-102.4178      15-102.3319
      16-102.0926      17-102.2297      18-102.3225      19-102.2454      20-102.3971
      21-102.1568      22-102.8033      23-101.9404      24-102.6873      25-102.8398
      26-103.0134      27-102.5398      28-102.8106      29-102.9345      30-102.7088
      31-102.8901      32-102.6524      33-102.8161      34-102.9993      35-102.8797
      36-102.7222      37-102.8648      38-102.9261      39-102.9472      40-102.8816
      41-101.8701      42-102.9878      43-101.9872      44-102.8372      45-102.4145
      46-102.3762      47-102.1681      48-102.3662      49-102.4239      50-102.5016
      51-102.4630      52-102.3808      53-103.0346      54-103.0395      55-103.0824
      56-103.0956      57 -61.3850      58 -61.3273      59 -61.2125      60 -61.1451
      61 -61.1280      62 -60.8593      63 -61.1651      64 -61.0437      65 -61.1923
      66 -61.0504      67 -61.1334      68 -61.2080      69 -61.2824      70 -61.0922
      71 -61.4457      72 -61.5940

 k-point     1 :       0.0000    0.0000    0.0000
  band No.  band energies     occupation 
    324      -3.3188      2.00000
    325      -3.3003      2.00000
    326      -3.2396      2.00000
    327      -0.7166      0.00000
    328      -0.4911      0.00000
    329      -0.2807      0.00000
```

The potential at each atom's core, in eV, is compared with that at the same site of the crystal. The atoms marked as inner give the shift between the two zeros, and the others show how far the face's influence reaches.

| Atom | Height (Å) | In the slab | In the crystal | Shift | Inner |
| --- | --- | --- | --- | --- | --- |
| I 14 | −3.87 | −102.418 | −98.197 | −4.221 |  |
| I 15 | −3.80 | −102.332 | −98.199 | −4.133 |  |
| I 19 | −3.80 | −102.245 | −98.199 | −4.046 |  |
| I 17 | −3.80 | −102.230 | −98.125 | −4.104 |  |
| I 13 | −3.80 | −102.413 | −98.205 | −4.208 |  |
| I 18 | −3.74 | −102.323 | −98.194 | −4.129 |  |
| I 16 | −3.70 | −102.093 | −98.020 | −4.073 |  |
| I 20 | −3.64 | −102.397 | −98.180 | −4.217 |  |
| Tl 57 | −3.36 | −61.385 | −56.507 | −4.878 |  |
| Tl 58 | −3.34 | −61.327 | −56.456 | −4.871 |  |
| Tl 59 | −3.26 | −61.212 | −56.509 | −4.703 |  |
| I 22 | −2.66 | −102.803 | −98.250 | −4.553 |  |
| Mg 1 | −2.49 | −47.260 | −43.010 | −4.250 |  |
| Mg 2 | −2.43 | −47.269 | −43.010 | −4.259 |  |
| Mg 3 | −2.40 | −47.377 | −42.960 | −4.417 |  |
| I 23 | −2.40 | −101.940 | −97.488 | −4.453 |  |
| I 21 | −2.38 | −102.157 | −97.491 | −4.666 |  |
| Mg 4 | −2.35 | −47.392 | −42.960 | −4.431 |  |
| Hg 54 | −2.35 | −103.040 | −98.444 | −4.596 |  |
| I 24 | −2.31 | −102.687 | −98.251 | −4.436 |  |
| Rb 10 | −2.29 | −63.652 | −58.838 | −4.813 |  |
| Rb 9 | −2.25 | −63.508 | −58.818 | −4.690 |  |
| Tl 60 | −2.25 | −61.145 | −56.590 | −4.555 |  |
| Hg 53 | −2.25 | −103.035 | −98.444 | −4.590 |  |
| Tl 61 | −1.16 | −61.128 | −56.507 | −4.621 | yes |
| Tl 62 | −1.14 | −60.859 | −56.332 | −4.527 | yes |
| Tl 63 | −1.04 | −61.165 | −56.558 | −4.607 | yes |
| I 25 | −0.92 | −102.840 | −98.267 | −4.573 | yes |
| I 26 | −0.91 | −103.013 | −98.207 | −4.807 | yes |
| I 27 | −0.89 | −102.540 | −98.019 | −4.521 | yes |
| I 28 | −0.88 | −102.811 | −98.011 | −4.799 | yes |
| Tl 64 | −0.88 | −61.044 | −56.510 | −4.534 | yes |
| I 29 | −0.82 | −102.934 | −98.181 | −4.754 | yes |
| I 30 | −0.79 | −102.709 | −98.010 | −4.698 | yes |
| I 31 | −0.78 | −102.890 | −98.269 | −4.621 | yes |
| I 32 | −0.69 | −102.652 | −98.123 | −4.530 | yes |
| I 33 | 0.69 | −102.816 | −98.205 | −4.611 | yes |
| I 34 | 0.71 | −102.999 | −98.197 | −4.803 | yes |
| I 35 | 0.72 | −102.880 | −98.199 | −4.681 | yes |
| I 36 | 0.76 | −102.722 | −98.020 | −4.702 | yes |
| I 37 | 0.82 | −102.865 | −98.125 | −4.740 | yes |
| I 38 | 0.84 | −102.926 | −98.194 | −4.732 | yes |
| I 39 | 0.85 | −102.947 | −98.199 | −4.748 | yes |
| I 40 | 0.86 | −102.882 | −98.180 | −4.701 | yes |
| Tl 65 | 0.86 | −61.192 | −56.507 | −4.685 | yes |
| Tl 66 | 0.90 | −61.050 | −56.456 | −4.595 | yes |
| Tl 67 | 1.11 | −61.133 | −56.509 | −4.624 | yes |
| Tl 68 | 1.99 | −61.208 | −56.590 | −4.618 |  |
| Rb 11 | 2.16 | −63.520 | −58.818 | −4.703 |  |
| Hg 56 | 2.19 | −103.096 | −98.444 | −4.652 |  |
| Hg 55 | 2.23 | −103.082 | −98.444 | −4.638 |  |
| Rb 12 | 2.24 | −63.715 | −58.838 | −4.877 |  |
| I 41 | 2.28 | −101.870 | −97.491 | −4.379 |  |
| Mg 7 | 2.32 | −47.419 | −42.960 | −4.459 |  |
| Mg 5 | 2.33 | −47.405 | −43.010 | −4.395 |  |
| Mg 6 | 2.35 | −47.414 | −43.010 | −4.404 |  |
| I 43 | 2.36 | −101.987 | −97.488 | −4.499 |  |
| I 42 | 2.39 | −102.988 | −98.250 | −4.738 |  |
| I 44 | 2.41 | −102.837 | −98.251 | −4.586 |  |
| Mg 8 | 2.43 | −47.420 | −42.960 | −4.460 |  |
| Tl 70 | 3.16 | −61.092 | −56.332 | −4.760 |  |
| Tl 69 | 3.19 | −61.282 | −56.507 | −4.776 |  |
| Tl 71 | 3.32 | −61.446 | −56.558 | −4.888 |  |
| Tl 72 | 3.34 | −61.594 | −56.510 | −5.084 |  |
| I 47 | 3.69 | −102.168 | −98.019 | −4.149 |  |
| I 46 | 3.69 | −102.376 | −98.207 | −4.169 |  |
| I 50 | 3.69 | −102.502 | −98.010 | −4.491 |  |
| I 45 | 3.70 | −102.415 | −98.267 | −4.148 |  |
| I 48 | 3.74 | −102.366 | −98.011 | −4.355 |  |
| I 49 | 3.76 | −102.424 | −98.181 | −4.243 |  |
| I 51 | 3.82 | −102.463 | −98.269 | −4.194 |  |
| I 52 | 3.82 | −102.381 | −98.123 | −4.258 |  |

The 23 inner atoms' mean shift is −4.661 eV, with a scatter of 0.085 about a slope that, if it went on, would drop 0.13 eV from the middle to a side.

So the crystal's valence top lies at 1.296 + (−4.661) = −3.365 eV on the slab's zero. The ionisation energy is 2.925 − (−3.365) = 6.290 eV, as the mean of 6.36 below and 6.21 above. The electron affinity is that less the gap, 6.290 − 2.648 = 3.642 eV.

At each point of the relaxation the driver returned the mean vacuum level and the held cores' mean potential, in eV.

| Point | Vacuum | Cores | Difference |
| --- | --- | --- | --- |
| 1 | 2.924 | −90.124 | 93.048 |
| 2 | 2.925 | −90.130 | 93.055 |

For both energies the error in eV is 0.085 for the inner cores' scatter, 0.133 for the field inside and 0.007 for the last step of the relaxation, which combine as √(0.085² + 0.133² + 0.007²) = 0.158. The slab's highest filled level lies 0.13 eV above the crystal's valence top. Within the atoms' spheres it is 87% I p and 8% Tl s, with 87% on the 68% of the atoms that lie within 2.5 Å of the outermost. The slab's lowest empty level lies 0.00 eV above the crystal's conduction bottom. Within the atoms' spheres it is 48% Hg s, 33% I p and 7% Hg d, with 95% on the 68% of the atoms that lie within 2.5 Å of the outermost.

These are the states per eV and atom near the edges, by slices of height in Å. Energies are in eV from the crystal's valence top.

| Energy | −3.9 to −1.3 | −1.3 to 1.3 | 1.3 to 3.9 |
| --- | --- | --- | --- |
| −2.47 | 0.044 | 0.110 | 0.038 |
| −2.27 | 0.117 | 0.349 | 0.145 |
| −2.07 | 0.318 | 0.809 | 0.355 |
| −1.87 | 0.338 | 0.704 | 0.368 |
| −1.67 | 0.470 | 0.788 | 0.486 |
| −1.47 | 0.510 | 0.734 | 0.555 |
| −1.27 | 0.544 | 0.853 | 0.583 |
| −1.07 | 0.588 | 0.856 | 0.658 |
| −0.87 | 0.826 | 0.934 | 0.963 |
| −0.67 | 0.999 | 0.856 | 0.980 |
| −0.47 | 1.151 | 0.842 | 0.947 |
| −0.27 | 0.907 | 0.577 | 0.634 |
| −0.07 | 0.693 | 0.396 | 0.652 |
| 0.13 | 0.296 | 0.163 | 0.328 |
| 0.33 | 0.014 | 0.008 | 0.016 |
| 0.53 | 0.000 | 0.000 | 0.000 |
| 0.73 | 0.000 | 0.000 | 0.000 |
| 0.93 | 0.000 | 0.000 | 0.000 |
| 1.33 | 0.000 | 0.000 | 0.000 |
| 1.53 | 0.000 | 0.000 | 0.000 |
| 1.73 | 0.000 | 0.000 | 0.000 |
| 1.93 | 0.000 | 0.000 | 0.000 |
| 2.13 | 0.000 | 0.000 | 0.000 |
| 2.33 | 0.000 | 0.000 | 0.001 |
| 2.53 | 0.007 | 0.016 | 0.062 |
| 2.73 | 0.056 | 0.035 | 0.103 |
| 2.93 | 0.124 | 0.041 | 0.035 |
| 3.13 | 0.069 | 0.111 | 0.112 |
| 3.33 | 0.124 | 0.137 | 0.093 |
| 3.53 | 0.075 | 0.089 | 0.063 |
| 3.73 | 0.096 | 0.085 | 0.111 |
| 3.93 | 0.105 | 0.098 | 0.164 |
| 4.13 | 0.243 | 0.260 | 0.283 |
| 4.33 | 0.296 | 0.389 | 0.331 |
| 4.53 | 0.276 | 0.372 | 0.302 |
| 4.73 | 0.264 | 0.402 | 0.271 |
| 4.93 | 0.250 | 0.309 | 0.226 |
| 5.13 | 0.211 | 0.212 | 0.198 |

Over the lowest such faces of the orderings F1-1 and F1-2, which stand for 99% of the weight at 300 K, the ionisation energy averages 6.47 eV with a spread of 0.06, and the affinity 3.34 eV with a spread of 0.03, with the same correction from HSE06 for each. The weighted means are (0.721 × 6.436 + 0.265 × 6.581)/0.986 = 6.475 and (0.721 × 3.318 + 0.265 × 3.394)/0.986 = 3.338 eV.

### Wall times

VASP, r²SCAN+rVV10: the crystal of 36 atoms on a 3×3×2 mesh took 128 minutes on a machine with 16 CPU cores. VASP, HSE06 and r²SCAN+rVV10 together: the crystal of 36 atoms on a 2×2×1 mesh took 40 minutes on a machine with 60 CPU cores. VASP, HSE06 and r²SCAN+rVV10 together: the thin slab of 36 atoms on a 1×1×1 mesh took 81 minutes on half of a machine with 60 CPU cores.

### Result

On (010), the lowest of the faces that give band edges in DFT, the ionisation energy is 6.44 ± 0.17 eV and the electron affinity 3.32 ± 0.17 eV in the HSE06-shifted levels, with a gap of 3.12 eV. These are the means of its two unlike sides. The error in eV is 0.020 for the inner cores' scatter, 0.139 for the field inside, 0.041 for the last step of the relaxation, 0.002 for the mesh and 0.078 for the hybrid's shift, which combine as √(0.020² + 0.139² + 0.041² + 0.002² + 0.078²) = 0.166, and leaves out the functional's own. In r²SCAN+rVV10 they are 6.14 and 3.57 eV, which shows how much the functional matters. In the HSE06-shifted levels they are 6.61 and 3.49 eV on (121).

By the Schottky–Mott rule, which ignores the interface's own states, the barrier for electrons from Al is 0.82 eV, and that for holes from Pt is 0.61 eV. Water's redox levels weren't simulated, so nothing is claimed about splitting it.

### Limits

The faces are clean and in vacuum. Water, adsorbates or another termination add dipoles, which would move these levels. Spin–orbit coupling is left out, and would move an edge that lies on a heavy element. (011) gives no band edges, since its two sides differ, and its middle holds a field of about 0.1 V/Å, in a slab 16 Å thick.

## Dopants and hydrogen in polymorph F1 of RbMg₂Tl₄HgI₁₀

### The set-up

A dopant is useful if it takes a site as an ion of another charge, and leaves its spare electron or hole in a band. For each of the crystal's ions, the ion of one charge more or less that is nearest to it in tabulated radius, from a list of common dopants, was tried where one was near enough. Hydrogen, which gets into most crystals, was put between the sites.

The supercell of 72 atoms, the settings of VASP's r²SCAN+rVV10, the formation energy and the crystal's chemical potentials are those of the native point defects. There the perfect cell's energy was −2169.5808 eV, and HSE06's band edges gave E_v = 1.164 eV and a gap of 3.14 eV.

### The dopants' chemical potentials

Each dopant is as rich as it can be without forming its pure element, or one of a few of its binaries with the crystal's elements. Unlike the crystal's own competing phases, these keep their calculated energies. Its other compounds weren't calculated, and any that form first would raise its formation energy, so these values favour dissolving it. The transition levels don't depend on that. A substitute was tried ionised and neutral, and with one more carrier if the neutral one kept its first, since two carriers together can be cheaper than one.

VASP's last line for each pure dopant is this, with the cell that it's for.

```
Te3     1 F= -.75736764E+02 E0= -.75736744E+02  d E =-.405979E-04
Sr1     1 F= -.14836119E+02 E0= -.14831799E+02  d E =-.864043E-02
Sc2     1 F= -.22179520E+02 E0= -.22170399E+02  d E =-.182421E-01
Li1     1 F= -.23163638E+01 E0= -.23147652E+01  d E =-.319722E-02
Ba2     1 F= -.52396859E+02 E0= -.52392054E+02  d E =-.960953E-02
H2      1 F= -.67942095E+01 E0= -.67942095E+01  d E =-.125739E-33
```

So for each atom they have −25.2456 eV for Te, −14.8318 eV for Sr, −11.0852 eV for Sc, −2.3148 eV for Li, −26.1960 eV for Ba and −3.3971 eV for H.

For the binaries it printed these.

```
Rb2Te1      1 F= -.56048478E+02 E0= -.56048478E+02  d E =-.266290E-19
Rb6Te6      1 F= -.24507993E+03 E0= -.24507993E+03  d E =-.270514E-13
Rb2Te5      1 F= -.15796203E+03 E0= -.15796203E+03  d E =-.767730E-12
Mg2Te2      1 F= -.62652456E+02 E0= -.62652456E+02  d E =-.919673E-14
Mg4Te8      1 F= -.22661784E+03 E0= -.22661784E+03  d E =-.208741E-15
Tl6Te3      1 F= -.39554454E+03 E0= -.39554454E+03  d E =-.265376E-16
Tl10Te6     1 F= -.68508279E+03 E0= -.68507281E+03  d E =-.199682E-01
Tl8Te8      1 F= -.62898193E+03 E0= -.62898080E+03  d E =-.225600E-02
Hg1Te1      1 F= -.74625271E+02 E0= -.74625137E+02  d E =-.266646E-03
Sr4I8       1 F= -.27737356E+03 E0= -.27737356E+03  d E =-.811588E-11
Sc2I6       1 F= -.17975524E+03 E0= -.17975524E+03  d E =-.109450E-29
Li1I1       1 F= -.29395627E+02 E0= -.29395627E+02  d E =-.539234E-35
Ba3I6       1 F= -.24323978E+03 E0= -.24323978E+03  d E =-.216563E-20
Rb1H1       1 F= -.17577778E+02 E0= -.17577778E+02  d E =-.997167E-32
Mg2H4       1 F= -.23337854E+02 E0= -.23337854E+02  d E =-.268785E-23
H8I8        1 F= -.22190326E+03 E0= -.22190326E+03  d E =-.967302E-16
```

A binary D_m X_n with a formation energy ΔH from the pure elements allows at most Δμ(D) = (ΔH − n Δμ(X))/m.

| Binary | ΔH (eV for its formula) | Most Δμ of the dopant, fixed by the rival phases (eV) |
|---|---|---|
| Rb₂Te | −3.53 | 2.25 |
| RbTe | −1.97 | 0.92 |
| Rb₂Te₅ | −4.46 | 0.26 |
| MgTe | −2.05 | 0.45 |
| MgTe₂ | −2.14 | 0.18 |
| Tl₂Te | −0.97 | 0.81 |
| Tl₅Te₃ | −2.71 | 0.58 |
| TlTe | −0.56 | 0.33 |
| HgTe | −0.33 | −0.33 |
| SrI₂ | −5.83 | −4.72 |
| ScI₃ | −5.77 | −4.11 |
| LiI | −2.74 | −2.19 |
| BaI₂ | −6.20 | −5.09 |
| RbH | −0.55 | 2.35 |
| MgH₂ | −0.85 | 0.83 |
| HI | 0.00 | 0.55 |

The lowest limit counts, and the pure element's is 0.

| Dopant | Δμ, fixed by the rival phases (eV) |
|---|---|
| Te | −0.33, by HgTe |
| Sr | −4.72, by SrI₂ |
| Sc | −4.11, by ScI₃ |
| Li | −2.19, by LiI |
| Ba | −5.09, by BaI₂ |
| H | 0.00, by H |

### Choosing each dopant's site

Each was first relaxed on every distinct site, neutral, in the potential PET-MAD, which returned these energies in eV. A star marks a relaxation that hadn't ended. An element's distinct sites are numbered, and so are the voids between the atoms, the widest first.

| Dopant | Sites |
|---|---|
| Te-on-I substitute | I1 −197.087; I2 −196.862; I3 −197.163; I4 −196.992; I5 −196.603; I6 −197.206; I7 −197.066; I8 −197.045; I9 −196.920; I10 −197.173 |
| Sr-on-Hg substitute | Hg1 −200.896 |
| Sc-on-Mg substitute | Mg1 −200.264; Mg2 −200.266 |
| Li-on-Mg substitute | Mg1 −196.490; Mg2 −196.544 |
| Ba-on-Tl substitute | Tl1 −199.513; Tl2 −199.542; Tl3 −199.608; Tl4 −199.547; Tl5 −199.487; Tl6 −199.712 |
| Ba-on-Rb substitute | Rb1 −199.145; Rb2 −199.200 |
| H interstitial | void 1 −197.124*; void 2 −198.431*; void 3 −198.586; void 4 −199.007*; void 5 −198.502; void 6 −199.013; void 7 −198.435; void 8 −198.479 |

Together these 31 relaxations took 1 min of wall time on 60 CPU cores.

### The dopants, one by one

Each cell's orbitals, correction and error bar are found as for the native defects.

#### The Te-on-I substitute, on site I6

##### Charge +1, with two parallel spins

VASP printed this energy after each step of the relaxation, in eV, and then these last iterations.

```
   1 F= -.21706556E+04 E0= -.21706551E+04  d E =-.103154E-02  mag=     2.0000
   1 F= -.21708060E+04 E0= -.21708060E+04  d E =-.217081E+04  mag=     2.0000
   2 F= -.21708409E+04 E0= -.21708409E+04  d E =-.217084E+04  mag=     2.0000
   3 F= -.21708523E+04 E0= -.21708523E+04  d E =-.217085E+04  mag=     2.0000
   4 F= -.21708557E+04 E0= -.21708557E+04  d E =-.217086E+04  mag=     2.0000
   5 F= -.21708559E+04 E0= -.21708559E+04  d E =-.217086E+04  mag=     2.0000
   6 F= -.21708582E+04 E0= -.21708582E+04  d E =-.217086E+04  mag=     2.0000
   7 F= -.21708579E+04 E0= -.21708579E+04  d E =-.217086E+04  mag=     2.0000
   8 F= -.21708604E+04 E0= -.21708604E+04  d E =-.217086E+04  mag=     2.0000
   9 F= -.21708632E+04 E0= -.21708632E+04  d E =-.217086E+04  mag=     2.0000
  10 F= -.21708600E+04 E0= -.21708600E+04  d E =-.217086E+04  mag=     2.0000
  11 F= -.21708655E+04 E0= -.21708655E+04  d E =-.217087E+04  mag=     2.0000
  12 F= -.21708686E+04 E0= -.21708686E+04  d E =-.217087E+04  mag=     2.0000
  13 F= -.21708704E+04 E0= -.21708704E+04  d E =-.217087E+04  mag=     2.0000
  14 F= -.21708535E+04 E0= -.21708535E+04  d E =-.217085E+04  mag=     2.0000
  15 F= -.21708788E+04 E0= -.21708788E+04  d E =-.217088E+04  mag=     2.0000
  16 F= -.21708830E+04 E0= -.21708830E+04  d E =-.217088E+04  mag=     2.0000
  17 F= -.21708837E+04 E0= -.21708837E+04  d E =-.217088E+04  mag=     2.0000
  18 F= -.21708860E+04 E0= -.21708860E+04  d E =-.217089E+04  mag=     2.0000
  19 F= -.21708706E+04 E0= -.21708706E+04  d E =-.217087E+04  mag=     2.0000
  20 F= -.21708867E+04 E0= -.21708867E+04  d E =-.217089E+04  mag=     2.0000
  21 F= -.21708867E+04 E0= -.21708867E+04  d E =-.217089E+04  mag=     2.0000
   1 F= -.21708889E+04 E0= -.21708889E+04  d E =-.142534E-13  mag=     2.0000

       N       E                     dE             d eps       ncg     rms          rms(c)
...
DAV:   2    -0.217093083395E+04    0.12461E+00   -0.50490E-01  1335   0.119E+00    0.148E+00
DAV:   3    -0.217089668462E+04    0.34149E-01   -0.95736E-02  1365   0.565E-01    0.100E+00
DAV:   4    -0.217088722130E+04    0.94633E-02   -0.80444E-02  1380   0.588E-01    0.309E-01
DAV:   5    -0.217088919954E+04   -0.19782E-02   -0.35691E-02  1380   0.270E-01    0.677E-01
DAV:   6    -0.217088897677E+04    0.22278E-03   -0.24939E-03  1215   0.732E-02    0.522E-01
DAV:   7    -0.217088891336E+04    0.63410E-04   -0.11363E-04   765   0.204E-02
   1 F= -.21708889E+04 E0= -.21708889E+04  d E =-.142534E-13  mag=     2.0000

  free  energy   TOTEN  =     -2170.88891336 eV
  energy  without entropy=    -2170.88891336  energy(sigma->0) =    -2170.88891336
```

It has 2 holes more than the nominal charges would give. It started from the neutral state's atoms. In 23 steps F fell by 0.23 eV, E0 ended at −2170.8889 eV, and the largest force ended at 0.022 eV/Å. The cell's moment was held at 2.00 μB. The relaxation and the second sampling of k took 15 min of wall time on 60 CPU cores.

Its atoms are Mg 1 to 8, Rb 9 to 12, Te 13, I 14 to 52, Hg 53 to 56 and Tl 57 to 72. These are the relaxed atoms nearest to the defect, and any others that moved far or hold much spin, with the moments that VASP found in their spheres.

| Atom | From the defect (Å) | Offset x, y, z (Å) | Moved (Å) | Moment (μB) |
|---|---|---|---|---|
| Te13 (the defect's) | 0.00 | 0.00 0.00 0.00 | 0.60 | 0.84 |
| Hg54 | 2.74 | −1.68 −2.16 0.09 | 0.24 | 0.00 |
| I30 | 3.48 | −3.19 1.05 −0.92 | 0.17 | 0.13 |
| Tl60 | 3.66 | −0.20 0.92 −3.53 | 0.26 | 0.02 |
| I24 | 3.88 | −1.95 −0.72 3.28 | 0.16 | 0.06 |
| I14 | 3.92 | 0.51 3.75 −1.02 | 0.07 | 0.01 |
| I45 | 4.05 | 1.67 2.11 3.02 | 0.26 | 0.03 |
| Tl67 | 4.13 | 1.49 −1.31 3.62 | 0.13 | 0.01 |
| I29 | 4.16 | −0.54 −2.62 −3.18 | 0.07 | 0.02 |
| Tl71 | 4.23 | 2.72 −2.92 −1.38 | 0.21 | 0.00 |
| I44 | 4.32 | 3.16 0.39 −2.92 | 0.14 | 0.01 |
| I51 | 4.48 | 0.76 −4.25 1.21 | 0.13 | 0.01 |
| I47 | 4.51 | 4.22 −1.08 1.17 | 0.18 | 0.01 |
| Tl69 | 4.71 | 4.00 2.48 0.11 | 0.20 | 0.00 |

VASP's levels round the last filled one were these, in eV.

```
 spin component 1
 k-point     1 :       0.2300   -0.2300   -0.2500
  band No.  band energies     occupation
    285       1.3309      1.00000
    286       1.3556      1.00000
    287       1.3715      1.00000
    288       1.4126      1.00000
    289       1.4371      1.00000
    290       1.4756      1.00000
    291       4.0996      0.00000
    292       4.3168      0.00000
    293       4.8530      0.00000
    294       4.8737      0.00000
    295       4.9303      0.00000
    296       4.9456      0.00000
 spin component 2
 k-point     1 :       0.2300   -0.2300   -0.2500
  band No.  band energies     occupation
    283       1.3285      1.00000
    284       1.3578      1.00000
    285       1.3733      1.00000
    286       1.4140      1.00000
    287       1.4507      1.00000
    288       1.4973      1.00000
    289       2.1683      0.00000
    290       2.3937      0.00000
    291       4.1265      0.00000
    292       4.4323      0.00000
    293       4.8604      0.00000
    294       4.8800      0.00000
```

The mean potential at the atoms differs from the perfect cell's so that −0.010 eV is added to each, and the perfect cell's highest filled level, 1.418 eV, is taken away. The shares are from VASP's projections on the atoms.

| Spin | Band | Level (eV) | Filling | Atoms spanned | Largest shares |
|---|---|---|---|---|---|
| up | 290 | 0.05 | 1.00 | 10 | I20 25%, I18 16%, Tl62 5% |
| up | 291 | 2.67 | 0.00 | 7.8 | Hg56 22%, Hg55 21%, I40 10% |
| down | 288 | 0.07 | 1.00 | 14.8 | I20 17%, I18 10%, Hg53 8% |
| down | 289 | 0.74 | 0.00 | 2.2 | Te13 66%, I24 9%, Tl60 5% |
| down | 290 | 0.97 | 0.00 | 2.2 | Te13 64%, I30 21% |

VASP's potentials at the atoms were these, in eV.

```
       1 -42.7191       2 -42.7776       3 -42.8838       4 -42.7975       5 -42.7711
       6 -42.7990       7 -42.7457       8 -42.7966       9 -14.7806      10 -14.7599
      11 -14.8170      12 -14.7275      13 -97.6276      14 -97.8166      15 -97.8504
      16 -97.9642      17 -97.9450      18 -97.2498      19 -97.9827      20 -97.2502
      21 -97.9729      22 -97.8553      23 -98.0285      24 -98.0564      25 -97.9496
      26 -97.8297      27 -98.0254      28 -97.9211      29 -98.0679      30 -98.2016
      31 -97.9613      32 -97.9129      33 -98.0083      34 -97.8281      35 -97.7984
      36 -98.0531      37 -98.0386      38 -97.5207      39 -97.3191      40 -98.1116
      41 -97.8561      42 -97.9587      43 -97.8122      44 -98.0048      45 -97.8883
      46 -97.9008      47 -97.9786      48 -97.9359      49 -97.7590      50 -98.0219
      51 -98.0943      52 -97.9147      53 -45.8222      54 -45.9823      55 -45.8887
      56 -45.8676      57 -92.4566      58 -92.5135      59 -92.4991      60 -92.6086
      61 -92.6845      62 -92.5017      63 -92.4842      64 -92.4057      65 -92.4922
      66 -92.4755      67 -92.5698      68 -92.4890      69 -92.5758      70 -92.5444
      71 -92.5952      72 -92.3763
```

The point-charge model gives +0.084 eV for the images. Beyond 6.50 Å the 42 far atoms' potentials differ from the model's by −0.005 V, with a scatter of 0.026 V. So E_corr = 0.084 − (+1)(−0.005) = +0.089 eV.

E_defect − E_perfect = −2170.8889 − (−2169.5808) = −1.308 eV.

With the second sampling of k the same atoms gave this.

```
   1 F= -.21708951E+04 E0= -.21708951E+04  d E =-.841025E-16  mag=     1.9993
```

There the difference is −2170.8951 − (−2169.5839) = −1.311 eV. The error bar is √(0.003² + 0.026² + 0.002²), which is rounded to 0.03 eV.

Against the pure elements, with E_F = 0, E_f = −1.308 + (0.089) + (−24.341) − (−25.246) + (+1)(1.164) = 0.85 ± 0.03 eV. It becomes 0.85 + (−0.55) − (−0.33) = 0.63 eV when fixed by the rival phases.

##### Charge +1, another start, started with one Tl oxidised by two

VASP printed this energy after each step of the relaxation, in eV, and then these last iterations.

```
   1 F= -.21685654E+04 E0= -.21685574E+04  d E =-.159923E-01
   1 F= -.21698627E+04 E0= -.21698538E+04  d E =-.216986E+04
   2 F= -.21702238E+04 E0= -.21702158E+04  d E =-.217022E+04
   3 F= -.21702954E+04 E0= -.21702875E+04  d E =-.217030E+04
   4 F= -.21703156E+04 E0= -.21703074E+04  d E =-.217032E+04
   5 F= -.21703249E+04 E0= -.21703169E+04  d E =-.217032E+04
   6 F= -.21703299E+04 E0= -.21703217E+04  d E =-.217033E+04
   7 F= -.21703330E+04 E0= -.21703247E+04  d E =-.217033E+04
   8 F= -.21703116E+04 E0= -.21703041E+04  d E =-.217031E+04
   9 F= -.21703350E+04 E0= -.21703271E+04  d E =-.217033E+04
  10 F= -.21703380E+04 E0= -.21703300E+04  d E =-.217034E+04
  11 F= -.21703263E+04 E0= -.21703204E+04  d E =-.217033E+04
  12 F= -.21703452E+04 E0= -.21703400E+04  d E =-.217035E+04
  13 F= -.21703464E+04 E0= -.21703398E+04  d E =-.217035E+04
  14 F= -.21703540E+04 E0= -.21703482E+04  d E =-.217035E+04
  15 F= -.21703496E+04 E0= -.21703493E+04  d E =-.217035E+04
  16 F= -.21703705E+04 E0= -.21703689E+04  d E =-.217037E+04
  17 F= -.21703992E+04 E0= -.21703989E+04  d E =-.217040E+04
  18 F= -.21704056E+04 E0= -.21704056E+04  d E =-.217041E+04
  19 F= -.21704628E+04 E0= -.21704628E+04  d E =-.217046E+04
  20 F= -.21704942E+04 E0= -.21704942E+04  d E =-.217049E+04
  21 F= -.21705104E+04 E0= -.21705104E+04  d E =-.217051E+04
  22 F= -.21705184E+04 E0= -.21705184E+04  d E =-.217052E+04
  23 F= -.21705260E+04 E0= -.21705260E+04  d E =-.217053E+04
  24 F= -.21705288E+04 E0= -.21705288E+04  d E =-.217053E+04
  25 F= -.21705301E+04 E0= -.21705301E+04  d E =-.217053E+04
  26 F= -.21705282E+04 E0= -.21705282E+04  d E =-.217053E+04
  27 F= -.21705288E+04 E0= -.21705288E+04  d E =-.217053E+04
  28 F= -.21705302E+04 E0= -.21705302E+04  d E =-.217053E+04
  29 F= -.21705323E+04 E0= -.21705323E+04  d E =-.217053E+04
  30 F= -.21705263E+04 E0= -.21705263E+04  d E =-.217053E+04
  31 F= -.21705277E+04 E0= -.21705277E+04  d E =-.217053E+04
   1 F= -.21705278E+04 E0= -.21705278E+04  d E =-.469390E-15

       N       E                     dE             d eps       ncg     rms          rms(c)
DAV:   1    -0.217052776771E+04   -0.21705E+04   -0.13082E-04   352   0.367E-02    0.187E-02
DAV:   2    -0.217052777056E+04   -0.28514E-05   -0.88411E-05   328   0.151E-02    0.203E-02
DAV:   3    -0.217052776899E+04    0.15710E-05   -0.96304E-06   328   0.643E-03    0.224E-02
DAV:   4    -0.217052776708E+04    0.19144E-05   -0.14670E-06   312   0.369E-03
   1 F= -.21705278E+04 E0= -.21705278E+04  d E =-.469390E-15

  free  energy   TOTEN  =     -2170.52776708 eV
  energy  without entropy=    -2170.52776708  energy(sigma->0) =    -2170.52776708
```

It has 2 holes more than the nominal charges would give. It started from the atoms of charge 0, with that cation's neighbours drawn in. In 33 steps F fell by 1.96 eV, E0 ended at −2170.5278 eV, and the largest force ended at 0.050 eV/Å. Its electrons are even in number, and this run had no unpaired spins. The relaxation and the second sampling of k took 63 min of wall time on 16 CPU cores.

Its atoms are Mg 1 to 8, Rb 9 to 12, Te 13, I 14 to 52, Hg 53 to 56 and Tl 57 to 72. These are the relaxed atoms nearest to the defect, and any others that moved far.

| Atom | From the defect (Å) | Offset x, y, z (Å) | Moved (Å) |
|---|---|---|---|
| Te13 (the defect's) | 0.00 | 0.00 0.00 0.00 | 0.81 |
| Hg54 | 2.75 | −2.43 −1.27 0.23 | 0.35 |
| Tl71 | 2.88 | 1.73 −2.20 −0.68 | 0.47 |
| Tl60 | 3.64 | −1.20 1.63 −3.03 | 0.11 |
| Tl67 | 3.82 | 0.49 −0.49 3.76 | 0.10 |
| I47 | 3.88 | 3.55 −0.31 1.54 | 0.17 |
| I44 | 3.97 | 2.24 1.46 −2.93 | 0.30 |
| I51 | 4.09 | −0.21 −3.73 1.67 | 0.24 |
| I29 | 4.10 | −1.79 −1.80 −3.22 | 0.36 |
| I45 | 4.45 | 0.75 2.91 3.29 | 0.27 |
| I30 | 4.47 | −4.05 1.78 −0.64 | 0.29 |
| Tl69 | 4.47 | 3.06 3.24 0.44 | 0.21 |
| I14 | 4.54 | −0.57 4.46 −0.63 | 0.13 |
| I24 | 4.55 | −2.91 0.04 3.49 | 0.25 |
| I23 | 5.39 | 0.95 −4.70 −2.45 | 0.51 |
| I36 | 5.44 | 4.38 −1.95 −2.59 | 0.53 |
| I25 | 8.73 | −8.15 1.57 −2.68 | 0.35 |

VASP's levels round the last filled one were these, in eV.

```
 k-point     1 :       0.2300   -0.2300   -0.2500
  band No.  band energies     occupation
    284       1.3683      2.00000
    285       1.3967      2.00000
    286       1.4106      2.00000
    287       1.4551      2.00000
    288       1.4997      2.00000
    289       1.6243      2.00000
    290       2.1284      0.00000
    291       3.8830      0.00000
    292       4.2755      0.00000
    293       4.8255      0.00000
    294       4.8762      0.00000
    295       4.9411      0.00000
```

The mean potential at the atoms differs from the perfect cell's so that +0.009 eV is added to each, and the perfect cell's highest filled level, 1.418 eV, is taken away. The shares are from VASP's projections on the atoms.

| Band | Level (eV) | Filling | Atoms spanned | Largest shares |
|---|---|---|---|---|
| 289 | 0.21 | 1.00 | 4.1 | Te13 48%, I38 8%, I44 5% |
| 290 | 0.72 | 0.00 | 4.5 | Te13 35%, Tl71 27%, I40 13% |
| 291 | 2.47 | 0.00 | 5.1 | Hg56 28%, Hg55 28%, I19 14% |

VASP's potentials at the atoms were these, in eV.

```
       1 -42.7435       2 -42.8164       3 -42.7462       4 -42.7694       5 -42.8206
       6 -42.7433       7 -42.7721       8 -42.7379       9 -14.8143      10 -14.6878
      11 -14.7571      12 -14.7842      13 -96.9438      14 -97.8271      15 -97.8462
      16 -97.9493      17 -97.9726      18 -97.2287      19 -98.0723      20 -97.2773
      21 -97.9376      22 -97.8257      23 -98.5426      24 -97.8719      25 -97.9268
      26 -97.8553      27 -97.9323      28 -97.9376      29 -97.9276      30 -97.8158
      31 -97.9319      32 -97.9546      33 -97.9180      34 -97.7732      35 -97.8690
      36 -98.4373      37 -98.0004      38 -97.3219      39 -97.3474      40 -98.8482
      41 -97.9847      42 -97.9594      43 -97.8581      44 -97.8533      45 -97.8383
      46 -97.9177      47 -98.0020      48 -97.9503      49 -97.8160      50 -97.9978
      51 -98.0171      52 -97.9502      53 -45.7500      54 -45.9047      55 -45.9891
      56 -45.9826      57 -92.4781      58 -92.5719      59 -92.4658      60 -92.4138
      61 -92.6054      62 -92.4971      63 -92.5077      64 -92.4061      65 -92.5112
      66 -92.4988      67 -92.5160      68 -92.4291      69 -92.6199      70 -92.4728
      71 -93.6961      72 -92.3833
```

The point-charge model gives +0.084 eV for the images. Beyond 6.50 Å the 44 far atoms' potentials differ from the model's by 0.000 V, with a scatter of 0.040 V. So E_corr = 0.084 − (+1)(0.000) = +0.084 eV.

E_defect − E_perfect = −2170.5278 − (−2169.5808) = −0.947 eV.

With the second sampling of k the same atoms gave this.

```
   1 F= -.21705376E+04 E0= -.21705376E+04  d E =-.544211E-14
```

There the difference is −2170.5376 − (−2169.5839) = −0.954 eV. The error bar is √(0.007² + 0.040² + 0.011²), which is rounded to 0.04 eV.

Against the pure elements, with E_F = 0, E_f = −0.947 + (0.084) + (−24.341) − (−25.246) + (+1)(1.164) = 1.21 ± 0.04 eV. It becomes 1.21 + (−0.55) − (−0.33) = 0.98 eV when fixed by the rival phases. The first start shown for this charge has a formation energy lower by 0.356 eV, and that one counts.

##### Charge 0

VASP printed this energy after each step of the relaxation, in eV, and then these last iterations.

```
   1 F= -.21686860E+04 E0= -.21686860E+04  d E =-.449411E-23  mag=     1.0000
   1 F= -.21689348E+04 E0= -.21689348E+04  d E =-.216893E+04  mag=     1.0000
   2 F= -.21689730E+04 E0= -.21689730E+04  d E =-.216897E+04  mag=     1.0000
   3 F= -.21689827E+04 E0= -.21689827E+04  d E =-.216898E+04  mag=     1.0000
   4 F= -.21689852E+04 E0= -.21689852E+04  d E =-.216899E+04  mag=     1.0000
   5 F= -.21689025E+04 E0= -.21689025E+04  d E =-.216890E+04  mag=     1.0000
   6 F= -.21689857E+04 E0= -.21689857E+04  d E =-.216899E+04  mag=     1.0000
   7 F= -.21689872E+04 E0= -.21689872E+04  d E =-.216899E+04  mag=     1.0000
   8 F= -.21689857E+04 E0= -.21689857E+04  d E =-.216899E+04  mag=     1.0000
   9 F= -.21689853E+04 E0= -.21689853E+04  d E =-.216899E+04  mag=     1.0000
  10 F= -.21689893E+04 E0= -.21689893E+04  d E =-.216899E+04  mag=     1.0000
  11 F= -.21689904E+04 E0= -.21689904E+04  d E =-.216899E+04  mag=     1.0000
  12 F= -.21689617E+04 E0= -.21689617E+04  d E =-.216896E+04  mag=     1.0000
   1 F= -.21689910E+04 E0= -.21689910E+04  d E =-.177786E-14  mag=     1.0000

       N       E                     dE             d eps       ncg     rms          rms(c)
...
DAV:   5    -0.216900458056E+04   -0.19726E-01   -0.34311E-01  1380   0.878E-01    0.247E+00
DAV:   6    -0.216899898673E+04    0.55938E-02   -0.27199E-02  1380   0.258E-01    0.168E+00
DAV:   7    -0.216899302038E+04    0.59664E-02   -0.14292E-02  1380   0.218E-01    0.707E-01
DAV:   8    -0.216899142189E+04    0.15985E-02   -0.74292E-03  1395   0.167E-01    0.276E-01
DAV:   9    -0.216899109220E+04    0.32969E-03   -0.27089E-03  1305   0.840E-02    0.187E-01
DAV:  10    -0.216899095523E+04    0.13697E-03   -0.74065E-04  1170   0.406E-02
   1 F= -.21689910E+04 E0= -.21689910E+04  d E =-.177786E-14  mag=     1.0000

  free  energy   TOTEN  =     -2168.99095523 eV
  energy  without entropy=    -2168.99095523  energy(sigma->0) =    -2168.99095523
```

It has 1 hole more than the nominal charges would give. It started from PET-MAD's structure, with the bonds round one or two ions bent to hold the extra charge, slightly shaken. In 14 steps F fell by 0.30 eV, E0 ended at −2168.9910 eV, and the largest force ended at 0.024 eV/Å. The cell's moment is 1.00 μB. The relaxation and the second sampling of k took 13 min of wall time on 60 CPU cores.

Its atoms are Mg 1 to 8, Rb 9 to 12, Te 13, I 14 to 52, Hg 53 to 56 and Tl 57 to 72. These are the relaxed atoms nearest to the defect, and any others that moved far or hold much spin, with the moments that VASP found in their spheres.

| Atom | From the defect (Å) | Offset x, y, z (Å) | Moved (Å) | Moment (μB) |
|---|---|---|---|---|
| Te13 (the defect's) | 0.00 | 0.00 0.00 0.00 | 0.03 | 0.46 |
| Hg54 | 2.70 | −2.16 −1.62 0.01 | 0.07 | 0.00 |
| Tl60 | 3.55 | −0.81 1.12 −3.27 | 0.10 | 0.00 |
| Tl67 | 3.59 | 0.84 −0.99 3.34 | 0.11 | 0.00 |
| Tl71 | 3.62 | 2.10 −2.57 −1.47 | 0.11 | 0.02 |
| I47 | 4.06 | 3.81 −0.86 1.10 | 0.03 | 0.01 |
| I14 | 4.06 | −0.04 3.93 −1.03 | 0.05 | 0.01 |
| I45 | 4.15 | 1.25 2.43 3.13 | 0.04 | 0.01 |
| I44 | 4.17 | 2.65 0.70 −3.14 | 0.02 | 0.00 |
| I30 | 4.21 | −3.86 1.33 −1.05 | 0.04 | 0.01 |
| I51 | 4.24 | 0.24 −4.08 1.12 | 0.02 | 0.01 |
| I24 | 4.26 | −2.60 −0.50 3.34 | 0.02 | 0.01 |
| I29 | 4.28 | −1.15 −2.39 −3.36 | 0.06 | 0.00 |
| Tl69 | 4.29 | 3.38 2.65 0.06 | 0.09 | 0.00 |

VASP's levels round the last filled one were these, in eV.

```
 spin component 1
 k-point     1 :       0.2300   -0.2300   -0.2500
  band No.  band energies     occupation
    285       1.3676      1.00000
    286       1.3840      1.00000
    287       1.4202      1.00000
    288       1.4342      1.00000
    289       1.4587      1.00000
    290       1.6891      1.00000
    291       4.0954      0.00000
    292       4.4091      0.00000
    293       4.8414      0.00000
    294       4.8713      0.00000
    295       4.9073      0.00000
    296       4.9292      0.00000
 spin component 2
 k-point     1 :       0.2300   -0.2300   -0.2500
  band No.  band energies     occupation
    284       1.3672      1.00000
    285       1.3863      1.00000
    286       1.4212      1.00000
    287       1.4361      1.00000
    288       1.4875      1.00000
    289       1.8544      1.00000
    290       2.4476      0.00000
    291       4.1066      0.00000
    292       4.4795      0.00000
    293       4.8553      0.00000
    294       4.8752      0.00000
    295       4.9115      0.00000
```

The mean potential at the atoms differs from the perfect cell's so that −0.005 eV is added to each, and the perfect cell's highest filled level, 1.418 eV, is taken away. The shares are from VASP's projections on the atoms.

| Spin | Band | Level (eV) | Filling | Atoms spanned | Largest shares |
|---|---|---|---|---|---|
| up | 290 | 0.27 | 1.00 | 3.4 | Te13 52%, I38 12%, Tl60 7% |
| up | 291 | 2.67 | 0.00 | 6 | Hg56 26%, Hg55 26%, I19 13% |
| down | 289 | 0.43 | 1.00 | 2.8 | Te13 58%, I38 8%, Tl60 7% |
| down | 290 | 1.03 | 0.00 | 1.9 | Te13 71%, Tl71 6%, I30 3% |

E_defect − E_perfect = −2168.9910 − (−2169.5808) = 0.590 eV.

With the second sampling of k the same atoms gave this.

```
   1 F= -.21689949E+04 E0= -.21689949E+04  d E =-.826545E-17  mag=     0.9997
```

There the difference is −2168.9949 − (−2169.5839) = 0.589 eV. The error bar is √(0.001² + 0.002²), which is rounded to 0.01 eV.

Against the pure elements, with E_F = 0, E_f = 0.590 + (−24.341) − (−25.246) = 1.49 ± 0.01 eV. It becomes 1.49 + (−0.55) − (−0.33) = 1.27 eV when fixed by the rival phases.

##### Charge −1

VASP printed this energy after each step of the relaxation, in eV, and then these last iterations.

```
   1 F= -.21662587E+04 E0= -.21662587E+04  d E =-.255932E-23
   1 F= -.21666469E+04 E0= -.21666469E+04  d E =-.216665E+04
   2 F= -.21667076E+04 E0= -.21667076E+04  d E =-.216671E+04
   3 F= -.21667193E+04 E0= -.21667193E+04  d E =-.216672E+04
   4 F= -.21667204E+04 E0= -.21667204E+04  d E =-.216672E+04
   5 F= -.21667254E+04 E0= -.21667254E+04  d E =-.216673E+04
   1 F= -.21667257E+04 E0= -.21667257E+04  d E =-.673919E-20

       N       E                     dE             d eps       ncg     rms          rms(c)
...
DAV:   4    -0.216672363750E+04    0.67987E-02   -0.11791E-01   648   0.580E-01    0.362E-01
DAV:   5    -0.216672622486E+04   -0.25874E-02   -0.30361E-02   640   0.232E-01    0.678E-01
DAV:   6    -0.216672602669E+04    0.19817E-03   -0.12613E-03   552   0.570E-02    0.537E-01
DAV:   7    -0.216672583723E+04    0.18947E-03   -0.29125E-04   344   0.326E-02    0.460E-01
DAV:   8    -0.216672570209E+04    0.13514E-03   -0.24805E-03   528   0.744E-02    0.162E-01
DAV:   9    -0.216672568814E+04    0.13950E-04   -0.34335E-04   400   0.296E-02
   1 F= -.21667257E+04 E0= -.21667257E+04  d E =-.673919E-20

  free  energy   TOTEN  =     -2166.72568814 eV
  energy  without entropy=    -2166.72568814  energy(sigma->0) =    -2166.72568814
```

At this charge every ion could keep its nominal one. It started from the perfect crystal's positions, slightly shaken. In 7 steps F fell by 0.47 eV, E0 ended at −2166.7257 eV, and the largest force ended at 0.032 eV/Å. Its electrons are even in number, and this run had no unpaired spins. The relaxation and the second sampling of k took 22 min of wall time on 16 CPU cores.

Its atoms are Mg 1 to 8, Rb 9 to 12, Te 13, I 14 to 52, Hg 53 to 56 and Tl 57 to 72. These are the relaxed atoms nearest to the defect, and any others that moved far.

| Atom | From the defect (Å) | Offset x, y, z (Å) | Moved (Å) |
|---|---|---|---|
| Te13 (the defect's) | 0.00 | 0.00 0.00 0.00 | 0.08 |
| Hg54 | 2.67 | −2.13 −1.60 0.03 | 0.14 |
| Tl71 | 3.21 | 1.77 −2.27 −1.42 | 0.32 |
| Tl60 | 3.28 | −0.87 1.11 −2.97 | 0.39 |
| Tl67 | 3.35 | 0.79 −1.00 3.09 | 0.36 |
| Tl69 | 4.07 | 3.17 2.55 0.08 | 0.10 |
| I47 | 4.11 | 3.85 −0.89 1.11 | 0.07 |
| I14 | 4.13 | −0.05 4.00 −1.06 | 0.05 |
| I44 | 4.19 | 2.64 0.70 −3.18 | 0.08 |
| I45 | 4.21 | 1.24 2.44 3.21 | 0.06 |
| I24 | 4.34 | −2.65 −0.53 3.39 | 0.07 |
| I30 | 4.34 | −4.00 1.32 −1.06 | 0.07 |
| I29 | 4.35 | −1.22 −2.43 −3.39 | 0.10 |
| I51 | 4.37 | 0.22 −4.21 1.13 | 0.10 |

VASP's levels round the last filled one were these, in eV.

```
 k-point     1 :       0.2300   -0.2300   -0.2500
  band No.  band energies     occupation
    285       1.3898      2.00000
    286       1.4503      2.00000
    287       1.4976      2.00000
    288       1.5172      2.00000
    289       2.0630      2.00000
    290       2.1934      2.00000
    291       4.1317      0.00000
    292       4.5028      0.00000
    293       4.8558      0.00000
    294       4.8690      0.00000
    295       4.8995      0.00000
    296       4.9330      0.00000
```

The mean potential at the atoms differs from the perfect cell's so that +0.002 eV is added to each, and the perfect cell's highest filled level, 1.418 eV, is taken away. The shares are from VASP's projections on the atoms.

| Band | Level (eV) | Filling | Atoms spanned | Largest shares |
|---|---|---|---|---|
| 288 | 0.10 | 1.00 | 15 | I38 14%, Te13 14%, Hg53 11% |
| 289 | 0.65 | 1.00 | 3.3 | Te13 52%, Tl60 12%, I38 10% |
| 290 | 0.78 | 1.00 | 2.5 | Te13 61%, Tl71 16%, Hg54 3% |
| 291 | 2.72 | 0.00 | 5.5 | Hg55 27%, Hg56 27%, I40 14% |

VASP's potentials at the atoms were these, in eV.

```
       1 -42.8017       2 -42.8469       3 -42.7951       4 -42.8281       5 -42.7674
       6 -42.8151       7 -42.7826       8 -42.8238       9 -14.9062      10 -14.8172
      11 -14.9038      12 -14.8331      13 -95.3879      14 -97.9194      15 -97.8565
      16 -98.0495      17 -98.0791      18 -97.3572      19 -98.0847      20 -97.3266
      21 -97.9007      22 -97.9039      23 -97.9227      24 -97.8709      25 -98.0508
      26 -97.9054      27 -97.9131      28 -98.0389      29 -98.0191      30 -97.8539
      31 -98.0794      32 -98.0707      33 -97.9045      34 -97.8460      35 -97.9139
      36 -97.9309      37 -97.9783      38 -97.0296      39 -97.2655      40 -97.9559
      41 -97.8806      42 -98.0483      43 -97.9469      44 -98.0480      45 -97.9117
      46 -98.0081      47 -98.0729      48 -98.0636      49 -97.8684      50 -97.9671
      51 -98.0278      52 -98.0214      53 -45.6729      54 -45.7190      55 -45.9630
      56 -45.9748      57 -92.5972      58 -92.5296      59 -92.5920      60 -92.3668
      61 -92.7020      62 -92.6028      63 -92.6044      64 -92.4177      65 -92.5381
      66 -92.6033      67 -92.4207      68 -92.5967      69 -92.7710      70 -92.5120
      71 -92.2701      72 -92.4851
```

The point-charge model gives +0.084 eV for the images. Beyond 6.50 Å the 44 far atoms' potentials differ from the model's by −0.017 V, with a scatter of 0.054 V. So E_corr = 0.084 − (−1)(−0.017) = +0.067 eV.

E_defect − E_perfect = −2166.7257 − (−2169.5808) = 2.855 eV.

With the second sampling of k the same atoms gave this.

```
   1 F= -.21667326E+04 E0= -.21667326E+04  d E =-.752758E-19
```

There the difference is −2166.7326 − (−2169.5839) = 2.851 eV. The error bar is √(0.004² + 0.054² + 0.001²), which is rounded to 0.06 eV.

Against the pure elements, with E_F = 0, E_f = 2.855 + (0.067) + (−24.341) − (−25.246) + (−1)(1.164) = 2.66 ± 0.06 eV. It becomes 2.66 + (−0.55) − (−0.33) = 2.44 eV when fixed by the rival phases.

##### Its transition levels

Its lowest states cross where E_F = (1.49 − (0.85))/1 = 0.64 eV, from +1 to 0 and E_F = (2.66 − (1.49))/1 = 1.17 eV, from 0 to −1.

#### The Sr-on-Hg substitute, on site Hg1

##### Charge +1

VASP printed this energy after each step of the relaxation, in eV, and then these last iterations.

```
   1 F= -.21393415E+04 E0= -.21393415E+04  d E =-.715563E-16  mag=     1.0002
   1 F= -.21403691E+04 E0= -.21403691E+04  d E =-.214037E+04  mag=     1.0000
   2 F= -.21408541E+04 E0= -.21408541E+04  d E =-.214085E+04  mag=     1.0000
   3 F= -.21409745E+04 E0= -.21409745E+04  d E =-.214097E+04  mag=     1.0000
   4 F= -.21410111E+04 E0= -.21410111E+04  d E =-.214101E+04  mag=     1.0000
   5 F= -.21410277E+04 E0= -.21410277E+04  d E =-.214103E+04  mag=     1.0000
   6 F= -.21410406E+04 E0= -.21410406E+04  d E =-.214104E+04  mag=     1.0000
   7 F= -.21410468E+04 E0= -.21410468E+04  d E =-.214105E+04  mag=     1.0000
   8 F= -.21410568E+04 E0= -.21410568E+04  d E =-.214106E+04  mag=     1.0000
   9 F= -.21410605E+04 E0= -.21410605E+04  d E =-.214106E+04  mag=     1.0000
  10 F= -.21410635E+04 E0= -.21410635E+04  d E =-.214106E+04  mag=     1.0000
  11 F= -.21410583E+04 E0= -.21410583E+04  d E =-.214106E+04  mag=     1.0000
  12 F= -.21410710E+04 E0= -.21410710E+04  d E =-.214107E+04  mag=     1.0000
  13 F= -.21410453E+04 E0= -.21410453E+04  d E =-.214105E+04  mag=     1.0000
  14 F= -.21410722E+04 E0= -.21410722E+04  d E =-.214107E+04  mag=     1.0000
  15 F= -.21410764E+04 E0= -.21410764E+04  d E =-.214108E+04  mag=     1.0000
  16 F= -.21410675E+04 E0= -.21410675E+04  d E =-.214107E+04  mag=     1.0000
  17 F= -.21410793E+04 E0= -.21410793E+04  d E =-.214108E+04  mag=     1.0000
   1 F= -.21410811E+04 E0= -.21410811E+04  d E =-.687165E-23  mag=     1.0000

       N       E                     dE             d eps       ncg     rms          rms(c)
...
DAV:   4    -0.214107859662E+04    0.89059E-02   -0.12132E-01  1264   0.636E-01    0.429E-01
DAV:   5    -0.214108212185E+04   -0.35252E-02   -0.44146E-02  1296   0.274E-01    0.748E-01
DAV:   6    -0.214108176378E+04    0.35807E-03   -0.22451E-03  1104   0.716E-02    0.555E-01
DAV:   7    -0.214108148144E+04    0.28234E-03   -0.61404E-04  1016   0.375E-02    0.462E-01
DAV:   8    -0.214108111954E+04    0.36189E-03   -0.22062E-03  1112   0.728E-02    0.156E-01
DAV:   9    -0.214108113140E+04   -0.11855E-04   -0.36860E-04   768   0.300E-02
   1 F= -.21410811E+04 E0= -.21410811E+04  d E =-.687165E-23  mag=     1.0000

  free  energy   TOTEN  =     -2141.08113140 eV
  energy  without entropy=    -2141.08113140  energy(sigma->0) =    -2141.08113140
```

At this charge every ion could keep its nominal one. It started from the perfect crystal's positions, slightly shaken. In 19 steps F fell by 1.74 eV, E0 ended at −2141.0811 eV, and the largest force ended at 0.016 eV/Å. The cell's moment is 1.00 μB. The relaxation and the second sampling of k took 57 min of wall time on 16 CPU cores.

Its atoms are Mg 1 to 8, Rb 9 to 12, Sr 13, I 14 to 53, Hg 54 to 56 and Tl 57 to 72. These are the relaxed atoms nearest to the defect, and any others that moved far or hold much spin, with the moments that VASP found in their spheres.

| Atom | From the defect (Å) | Offset x, y, z (Å) | Moved (Å) | Moment (μB) |
|---|---|---|---|---|
| Sr13 (the defect's) | 0.00 | 0.00 0.00 0.00 | 0.31 | 0.02 |
| I41 | 3.18 | −2.70 −1.68 −0.04 | 0.33 | 0.00 |
| Hg56 | 3.31 | 1.78 2.78 0.13 | 0.96 | 0.24 |
| I14 | 3.31 | 1.31 −2.82 −1.12 | 0.12 | 0.00 |
| I42 | 3.32 | 0.07 −0.93 3.19 | 0.13 | 0.00 |
| I36 | 3.42 | −1.27 0.88 −3.05 | 0.30 | 0.00 |
| I48 | 3.51 | −2.41 2.35 0.99 | 0.43 | 0.00 |
| I32 | 4.01 | 3.86 −0.42 0.98 | 0.42 | 0.01 |
| I49 | 4.21 | 2.73 1.11 −3.01 | 0.34 | 0.02 |
| Mg1 | 4.46 | 2.72 −1.62 −3.14 | 0.01 | 0.00 |
| Mg2 | 4.46 | 2.73 −1.61 3.15 | 0.02 | 0.00 |
| I44 | 4.65 | 1.44 2.97 3.28 | 0.05 | 0.07 |
| Tl58 | 4.72 | −1.77 −2.71 −3.44 | 0.15 | 0.00 |
| Tl65 | 4.84 | −3.44 −0.54 3.37 | 0.12 | 0.00 |
| I19 | 5.80 | 4.39 3.78 −0.03 | 0.55 | 0.12 |
| Tl61 | 6.78 | −5.49 −3.98 0.08 | 0.31 | 0.00 |

VASP's levels round the last filled one were these, in eV.

```
 spin component 1
 k-point     1 :       0.2300   -0.2300   -0.2500
  band No.  band energies     occupation
    284       1.4080      1.00000
    285       1.4295      1.00000
    286       1.4460      1.00000
    287       1.4665      1.00000
    288       1.5012      1.00000
    289       2.0554      1.00000
    290       4.2069      0.00000
    291       4.8808      0.00000
    292       4.9166      0.00000
    293       4.9561      0.00000
    294       4.9851      0.00000
    295       5.0915      0.00000
 spin component 2
 k-point     1 :       0.2300   -0.2300   -0.2500
  band No.  band energies     occupation
    283       1.3922      1.00000
    284       1.4129      1.00000
    285       1.4341      1.00000
    286       1.4510      1.00000
    287       1.4730      1.00000
    288       1.5118      1.00000
    289       2.7013      0.00000
    290       4.2103      0.00000
    291       4.8842      0.00000
    292       4.9198      0.00000
    293       4.9580      0.00000
    294       4.9880      0.00000
```

The mean potential at the atoms differs from the perfect cell's so that −0.047 eV is added to each, and the perfect cell's highest filled level, 1.418 eV, is taken away. The shares are from VASP's projections on the atoms.

| Spin | Band | Level (eV) | Filling | Atoms spanned | Largest shares |
|---|---|---|---|---|---|
| up | 289 | 0.59 | 1.00 | 5.7 | Hg56 35%, I19 14%, I50 13% |
| up | 290 | 2.74 | 0.00 | 5 | Hg54 29%, Hg55 28%, I39 13% |
| down | 288 | 0.05 | 1.00 | 22.4 | I34 11%, Hg54 7%, I19 6% |
| down | 289 | 1.24 | 0.00 | 4.1 | Hg56 43%, I19 18%, I50 11% |

VASP's potentials at the atoms were these, in eV.

```
       1 -42.8220       2 -42.8112       3 -42.6560       4 -42.6908       5 -42.6364
       6 -42.6832       7 -42.8743       8 -42.8327       9 -14.6700      10 -14.6762
      11 -14.7658      12 -14.8291      13 -43.6522      14 -98.1613      15 -97.7952
      16 -97.9192      17 -97.9695      18 -97.2340      19 -97.8650      20 -97.2573
      21 -97.9271      22 -97.8162      23 -97.9006      24 -97.8327      25 -97.8527
      26 -97.6906      27 -97.9441      28 -97.8559      29 -97.9333      30 -97.7441
      31 -97.9571      32 -98.0691      33 -97.9296      34 -97.6369      35 -97.8355
      36 -98.2344      37 -97.9565      38 -97.2922      39 -97.9282      40 -97.1958
      41 -97.4129      42 -98.1365      43 -97.9785      44 -98.1751      45 -97.9490
      46 -97.8575      47 -97.9204      48 -98.1324      49 -98.0776      50 -98.2333
      51 -97.9455      52 -97.8948      53 -97.9362      54 -45.7582      55 -45.7733
      56 -45.7921      57 -92.4768      58 -92.4567      59 -92.4762      60 -92.4683
      61 -92.5535      62 -92.4908      63 -92.4395      64 -92.3894      65 -92.4467
      66 -92.4348      67 -92.4889      68 -92.4803      69 -92.7815      70 -92.5004
      71 -92.4391      72 -92.3557
```

The point-charge model gives +0.084 eV for the images. Beyond 6.50 Å the 43 far atoms' potentials differ from the model's by −0.052 V, with a scatter of 0.044 V. So E_corr = 0.084 − (+1)(−0.052) = +0.136 eV.

E_defect − E_perfect = −2141.0811 − (−2169.5808) = 28.500 eV.

With the second sampling of k the same atoms gave this.

```
   1 F= -.21410804E+04 E0= -.21410804E+04  d E =-.439234E-17  mag=     0.9996
```

There the difference is −2141.0804 − (−2169.5839) = 28.504 eV. The error bar is √(0.004² + 0.044² + 0.001²), which is rounded to 0.05 eV.

Against the pure elements, with E_F = 0, E_f = 28.500 + (0.136) + (−49.052) − (−14.832) + (+1)(1.164) = −4.42 ± 0.05 eV. It becomes −4.42 + (0.00) − (−4.72) = 0.31 eV when fixed by the rival phases.

##### Charge 0

VASP printed this energy after each step of the relaxation, in eV, and then these last iterations.

```
   1 F= -.21383895E+04 E0= -.21383895E+04  d E =-.174836E-11  mag=     0.0013
   1 F= -.21386025E+04 E0= -.21386025E+04  d E =-.213860E+04  mag=     0.0001
   2 F= -.21387394E+04 E0= -.21387394E+04  d E =-.213874E+04  mag=    -0.0001
   3 F= -.21387689E+04 E0= -.21387689E+04  d E =-.213877E+04  mag=     0.0000
   4 F= -.21387828E+04 E0= -.21387828E+04  d E =-.213878E+04  mag=    -0.0000
   5 F= -.21387935E+04 E0= -.21387935E+04  d E =-.213879E+04  mag=     0.0000
   6 F= -.21387989E+04 E0= -.21387989E+04  d E =-.213880E+04  mag=    -0.0000
   7 F= -.21388024E+04 E0= -.21388024E+04  d E =-.213880E+04  mag=    -0.0000
   1 F= -.21388048E+04 E0= -.21388048E+04  d E =-.146045E-20  mag=    -0.0000

       N       E                     dE             d eps       ncg     rms          rms(c)
...
DAV:   4    -0.213880298601E+04    0.85445E-02   -0.11453E-01  1380   0.637E-01    0.356E-01
DAV:   5    -0.213880553088E+04   -0.25449E-02   -0.36042E-02  1410   0.268E-01    0.725E-01
DAV:   6    -0.213880531353E+04    0.21735E-03   -0.20077E-03  1200   0.666E-02    0.547E-01
DAV:   7    -0.213880516428E+04    0.14924E-03   -0.26513E-04   870   0.291E-02    0.510E-01
DAV:   8    -0.213880476507E+04    0.39922E-03   -0.25323E-03  1320   0.786E-02    0.229E-01
DAV:   9    -0.213880478216E+04   -0.17089E-04   -0.43716E-04  1170   0.299E-02
   1 F= -.21388048E+04 E0= -.21388048E+04  d E =-.146045E-20  mag=    -0.0000

  free  energy   TOTEN  =     -2138.80478216 eV
  energy  without entropy=    -2138.80478216  energy(sigma->0) =    -2138.80478216
```

It has 1 electron more than the nominal charges would give. It started from PET-MAD's structure, with the bonds round one or two ions bent to hold the extra charge, slightly shaken. In 9 steps F fell by 0.42 eV, E0 ended at −2138.8048 eV, and the largest force ended at 0.027 eV/Å. The cell's moment is 0.00 μB. The relaxation and the second sampling of k took 17 min of wall time on 60 CPU cores.

Its atoms are Mg 1 to 8, Rb 9 to 12, Sr 13, I 14 to 53, Hg 54 to 56 and Tl 57 to 72. These are the relaxed atoms nearest to the defect, and any others that moved far or hold much spin, with the moments that VASP found in their spheres.

| Atom | From the defect (Å) | Offset x, y, z (Å) | Moved (Å) | Moment (μB) |
|---|---|---|---|---|
| Sr13 (the defect's) | 0.00 | 0.00 0.00 0.00 | 0.34 | 0.00 |
| Hg56 | 3.07 | 2.19 2.16 −0.04 | 0.20 | 0.00 |
| I41 | 3.11 | −2.59 −1.71 −0.10 | 0.68 | 0.00 |
| I42 | 3.29 | 0.51 −0.82 3.15 | 0.13 | 0.00 |
| I14 | 3.30 | 1.73 −2.58 −1.12 | 0.13 | 0.00 |
| I36 | 3.36 | −0.83 0.97 −3.11 | 0.28 | 0.00 |
| I48 | 3.41 | −2.10 2.51 0.98 | 0.33 | 0.00 |
| Tl58 | 4.55 | −1.39 −2.60 −3.46 | 0.19 | 0.00 |
| Tl65 | 4.57 | −3.06 −0.46 3.37 | 0.17 | 0.00 |
| Tl71 | 4.60 | −4.23 1.00 −1.49 | 0.21 | 0.00 |
| Mg2 | 4.67 | 3.19 −1.47 3.07 | 0.06 | 0.00 |
| Mg1 | 4.70 | 3.14 −1.45 −3.18 | 0.05 | 0.00 |
| I32 | 4.80 | 4.66 −0.51 1.01 | 0.05 | 0.00 |
| Mg8 | 4.86 | −0.74 3.70 3.06 | 0.08 | 0.00 |
| I19 | 6.11 | 4.74 3.86 −0.07 | 0.46 | 0.00 |
| I23 | 6.25 | −4.79 −1.98 −3.50 | 0.32 | 0.00 |
| Tl61 | 6.99 | −5.63 −4.13 0.02 | 0.33 | 0.00 |

VASP's levels round the last filled one were these, in eV. The second spin's were the same.

```
 spin component 1
 k-point     1 :       0.2300   -0.2300   -0.2500
  band No.  band energies     occupation
    284       1.4163      1.00000
    285       1.4247      1.00000
    286       1.4688      1.00000
    287       1.4915      1.00000
    288       1.5052      1.00000
    289       1.9858      1.00000
    290       4.2073      0.00000
    291       4.8701      0.00000
    292       4.8963      0.00000
    293       4.9238      0.00000
    294       4.9602      0.00000
    295       5.0715      0.00000
```

The mean potential at the atoms differs from the perfect cell's so that −0.054 eV is added to each, and the perfect cell's highest filled level, 1.418 eV, is taken away. The shares are from VASP's projections on the atoms.

| Band | Level (eV) | Filling | Atoms spanned | Largest shares |
|---|---|---|---|---|
| 289 | 0.51 | 1.00 | 5.3 | Hg56 37%, I19 18%, I44 7% |
| 290 | 2.74 | 0.00 | 4.9 | Hg55 29%, Hg54 28%, I21 14% |

E_defect − E_perfect = −2138.8048 − (−2169.5808) = 30.776 eV.

With the second sampling of k the same atoms gave this.

```
   1 F= -.21388249E+04 E0= -.21388249E+04  d E =-.137755E-27  mag=    -0.0000
```

There the difference is −2138.8249 − (−2169.5839) = 30.759 eV. The error bar is √(0.017² + 0.001²), which is rounded to 0.02 eV.

Against the pure elements, with E_F = 0, E_f = 30.776 + (−49.052) − (−14.832) = −3.44 ± 0.02 eV. It becomes −3.44 + (0.00) − (−4.72) = 1.28 eV when fixed by the rival phases.

##### Charge −1

VASP printed this energy after each step of the relaxation, in eV, and then these last iterations.

```
   1 F= -.21344214E+04 E0= -.21344214E+04  d E =-.240969E-16  mag=     1.0000
   1 F= -.21348754E+04 E0= -.21348754E+04  d E =-.213488E+04  mag=     1.0000
   2 F= -.21349485E+04 E0= -.21349485E+04  d E =-.213495E+04  mag=     1.0000
   3 F= -.21349646E+04 E0= -.21349646E+04  d E =-.213496E+04  mag=     1.0000
   4 F= -.21349735E+04 E0= -.21349735E+04  d E =-.213497E+04  mag=     1.0000
   5 F= -.21349794E+04 E0= -.21349794E+04  d E =-.213498E+04  mag=     1.0000
   6 F= -.21349673E+04 E0= -.21349673E+04  d E =-.213497E+04  mag=     1.0000
   7 F= -.21349881E+04 E0= -.21349881E+04  d E =-.213499E+04  mag=     1.0000
   8 F= -.21349912E+04 E0= -.21349912E+04  d E =-.213499E+04  mag=     1.0000
   9 F= -.21349881E+04 E0= -.21349881E+04  d E =-.213499E+04  mag=     1.0000
  10 F= -.21349929E+04 E0= -.21349929E+04  d E =-.213499E+04  mag=     1.0000
   1 F= -.21349942E+04 E0= -.21349942E+04  d E =-.179121E-34  mag=     1.0000

       N       E                     dE             d eps       ncg     rms          rms(c)
DAV:   1    -0.213499421181E+04   -0.21350E+04   -0.15088E-03   720   0.440E-02    0.246E-02
DAV:   2    -0.213499422004E+04   -0.82237E-05   -0.91327E-05   704   0.147E-02    0.234E-02
DAV:   3    -0.213499422238E+04   -0.23435E-05   -0.25588E-05   664   0.710E-03
   1 F= -.21349942E+04 E0= -.21349942E+04  d E =-.179121E-34  mag=     1.0000

  free  energy   TOTEN  =     -2134.99422238 eV
  energy  without entropy=    -2134.99422238  energy(sigma->0) =    -2134.99422238
```

It has 2 electrons more than the nominal charges would give. It started from the neutral state's atoms. In 12 steps F fell by 0.57 eV, E0 ended at −2134.9942 eV, and the largest force ended at 0.019 eV/Å. The cell's moment is 1.00 μB. The relaxation and the second sampling of k took 53 min of wall time on 16 CPU cores.

Its atoms are Mg 1 to 8, Rb 9 to 12, Sr 13, I 14 to 53, Hg 54 to 56 and Tl 57 to 72. These are the relaxed atoms nearest to the defect, and any others that moved far or hold much spin, with the moments that VASP found in their spheres.

| Atom | From the defect (Å) | Offset x, y, z (Å) | Moved (Å) | Moment (μB) |
|---|---|---|---|---|
| Sr13 (the defect's) | 0.00 | 0.00 0.00 0.00 | 0.39 | 0.00 |
| Hg56 | 3.07 | 2.20 2.14 −0.05 | 0.14 | 0.00 |
| I41 | 3.09 | −2.61 −1.65 −0.11 | 0.72 | 0.00 |
| I14 | 3.27 | 1.77 −2.49 −1.15 | 0.16 | 0.00 |
| I42 | 3.29 | 0.47 −0.82 3.16 | 0.14 | 0.00 |
| I48 | 3.35 | −1.99 2.50 1.01 | 0.41 | 0.00 |
| I36 | 3.37 | −0.80 0.96 −3.13 | 0.28 | 0.00 |
| Tl58 | 4.54 | −1.39 −2.58 −3.46 | 0.23 | 0.00 |
| Tl65 | 4.57 | −3.09 −0.43 3.33 | 0.23 | 0.00 |
| Tl71 | 4.65 | −4.24 1.20 −1.47 | 0.19 | 0.00 |
| Mg2 | 4.68 | 3.16 −1.39 3.16 | 0.08 | 0.00 |
| Mg1 | 4.71 | 3.13 −1.37 −3.25 | 0.12 | 0.00 |
| I32 | 4.73 | 4.59 −0.38 1.11 | 0.13 | 0.00 |
| Mg8 | 4.86 | −0.68 3.67 3.12 | 0.15 | 0.00 |
| I19 | 6.12 | 4.76 3.84 −0.07 | 0.41 | 0.00 |
| I23 | 6.23 | −4.78 −1.96 −3.49 | 0.32 | 0.00 |
| Tl69 | 6.69 | 5.60 −3.66 −0.02 | 0.50 | 0.01 |
| I39 | 6.77 | 2.29 −6.37 −0.06 | 0.47 | 0.09 |
| Tl61 | 6.98 | −5.63 −4.12 0.00 | 0.36 | 0.00 |
| Hg55 | 8.06 | −0.25 −8.06 −0.03 | 0.18 | 0.21 |
| I21 | 8.37 | 8.24 −1.44 −0.05 | 0.31 | 0.07 |
| Hg54 | 10.18 | −2.28 −9.92 −0.01 | 0.06 | 0.19 |

VASP's levels round the last filled one were these, in eV.

```
 spin component 1
 k-point     1 :       0.2300   -0.2300   -0.2500
  band No.  band energies     occupation
    285       1.4499      1.00000
    286       1.4690      1.00000
    287       1.5040      1.00000
    288       1.6050      1.00000
    289       1.9818      1.00000
    290       3.4430      1.00000
    291       4.8582      0.00000
    292       4.8928      0.00000
    293       4.9087      0.00000
    294       4.9588      0.00000
    295       5.0542      0.00000
    296       5.1597      0.00000
 spin component 2
 k-point     1 :       0.2300   -0.2300   -0.2500
  band No.  band energies     occupation
    284       1.4303      1.00000
    285       1.4599      1.00000
    286       1.4775      1.00000
    287       1.5130      1.00000
    288       1.6600      1.00000
    289       1.9885      1.00000
    290       3.8258      0.00000
    291       4.8605      0.00000
    292       4.8956      0.00000
    293       4.9109      0.00000
    294       4.9614      0.00000
    295       5.0577      0.00000
```

The mean potential at the atoms differs from the perfect cell's so that −0.071 eV is added to each, and the perfect cell's highest filled level, 1.418 eV, is taken away. The shares are from VASP's projections on the atoms.

| Spin | Band | Level (eV) | Filling | Atoms spanned | Largest shares |
|---|---|---|---|---|---|
| up | 288 | 0.12 | 1.00 | 18.8 | Hg54 12%, Hg55 10%, I30 8% |
| up | 289 | 0.49 | 1.00 | 5.7 | Hg56 36%, I19 17%, I50 7% |
| up | 290 | 1.95 | 1.00 | 4.9 | Hg55 31%, Hg54 29%, I39 12% |
| up | 291 | 3.37 | 0.00 | 20 | Tl67 12%, Tl65 11%, Tl70 7% |
| down | 288 | 0.17 | 1.00 | 16.4 | Hg54 14%, Hg55 12%, I30 8% |
| down | 289 | 0.50 | 1.00 | 5.9 | Hg56 36%, I19 16%, I50 7% |
| down | 290 | 2.34 | 0.00 | 4.6 | Hg55 32%, Hg54 30%, I39 12% |

An extra carrier sits on Hg55, 8.1 Å away, so this state is a polaron at a distance from the defect, and a nearer ion might bind it more strongly.

VASP's potentials at the atoms were these, in eV.

```
       1 -42.8878       2 -42.8684       3 -42.7445       4 -42.7616       5 -42.7448
       6 -42.7583       7 -42.8530       8 -42.8695       9 -14.7786      10 -14.7983
      11 -14.8364      12 -14.8930      13 -43.2002      14 -98.1905      15 -97.8021
      16 -97.9740      17 -97.9976      18 -97.1584      19 -97.4053      20 -97.1881
      21 -97.4820      22 -97.8393      23 -97.9085      24 -97.9281      25 -97.9662
      26 -97.8636      27 -98.0181      28 -97.9502      29 -98.0733      30 -97.7991
      31 -97.9815      32 -98.0259      33 -97.9999      34 -97.8403      35 -97.9120
      36 -98.3073      37 -98.0517      38 -97.2631      39 -97.5064      40 -97.2840
      41 -97.4064      42 -98.2735      43 -98.0145      44 -97.8632      45 -97.9566
      46 -97.8350      47 -97.9414      48 -98.2372      49 -98.0072      50 -97.8905
      51 -98.0187      52 -97.9286      53 -97.9418      54 -44.8460      55 -44.8866
      56 -44.8133      57 -92.5160      58 -92.5566      59 -92.5186      60 -92.5856
      61 -92.5508      62 -92.4754      63 -92.4866      64 -92.4413      65 -92.5857
      66 -92.4929      67 -92.5756      68 -92.5107      69 -92.5399      70 -92.5383
      71 -92.5424      72 -92.3703
```

The point-charge model gives +0.084 eV for the images. Beyond 6.50 Å the 43 far atoms' potentials differ from the model's by −0.133 V, with a scatter of 0.249 V. So E_corr = 0.084 − (−1)(−0.133) = −0.049 eV.

E_defect − E_perfect = −2134.9942 − (−2169.5808) = 34.587 eV.

With the second sampling of k the same atoms gave this.

```
   1 F= -.21349592E+04 E0= -.21349592E+04  d E =-.848068E-14  mag=     1.0000
```

There the difference is −2134.9592 − (−2169.5839) = 34.625 eV. The error bar is √(0.038² + 0.249² + 0.001²), which is rounded to 0.25 eV.

Against the pure elements, with E_F = 0, E_f = 34.587 + (−0.049) + (−49.052) − (−14.832) + (−1)(1.164) = −0.85 ± 0.25 eV. It becomes −0.85 + (0.00) − (−4.72) = 3.88 eV when fixed by the rival phases.

##### Its transition levels

Its lowest states cross where E_F = (−3.44 − (−4.42))/1 = 0.98 eV, from +1 to 0 and E_F = (−0.85 − (−3.44))/1 = 2.60 eV, from 0 to −1.

#### The Sc-on-Mg substitute, on site Mg2

##### Charge +1

VASP printed this energy after each step of the relaxation, in eV, and then these last iterations.

```
   1 F= -.21800276E+04 E0= -.21800276E+04  d E =-.179256E-12
   1 F= -.21801446E+04 E0= -.21801446E+04  d E =-.218014E+04
   2 F= -.21801846E+04 E0= -.21801846E+04  d E =-.218018E+04
   3 F= -.21801888E+04 E0= -.21801888E+04  d E =-.218019E+04
   4 F= -.21801902E+04 E0= -.21801902E+04  d E =-.218019E+04
   5 F= -.21799326E+04 E0= -.21799326E+04  d E =-.217993E+04
   6 F= -.21801899E+04 E0= -.21801899E+04  d E =-.218019E+04
   7 F= -.21801909E+04 E0= -.21801909E+04  d E =-.218019E+04
   8 F= -.21800059E+04 E0= -.21800059E+04  d E =-.218001E+04
   9 F= -.21801901E+04 E0= -.21801901E+04  d E =-.218019E+04
   1 F= -.21801902E+04 E0= -.21801902E+04  d E =-.945473E-14

       N       E                     dE             d eps       ncg     rms          rms(c)
DAV:   1    -0.218031952992E+04   -0.21803E+04   -0.56502E+00   628   0.417E+00    0.309E+00
DAV:   2    -0.218020727878E+04    0.11225E+00   -0.40829E-01   656   0.130E+00    0.120E+00
DAV:   3    -0.218019041429E+04    0.16864E-01   -0.84944E-02   720   0.599E-01    0.837E-01
DAV:   4    -0.218018891305E+04    0.15012E-02   -0.41452E-02   728   0.398E-01    0.222E-01
DAV:   5    -0.218019028553E+04   -0.13725E-02   -0.15628E-02   664   0.172E-01    0.430E-01
DAV:   6    -0.218019017646E+04    0.10906E-03   -0.88473E-04   568   0.631E-02
   1 F= -.21801902E+04 E0= -.21801902E+04  d E =-.945473E-14

  free  energy   TOTEN  =     -2180.19017646 eV
  energy  without entropy=    -2180.19017646  energy(sigma->0) =    -2180.19017646
```

At this charge every ion could keep its nominal one. It started from the perfect crystal's positions, slightly shaken. In 11 steps F fell by 0.16 eV, E0 ended at −2180.1902 eV, and the largest force ended at 0.029 eV/Å. Its electrons are even in number, and this run had no unpaired spins. The relaxation and the second sampling of k took 25 min of wall time on 16 CPU cores.

Its atoms are Mg 1 to 7, Sc 8, Rb 9 to 12, I 13 to 52, Hg 53 to 56 and Tl 57 to 72. These are the relaxed atoms nearest to the defect, and any others that moved far.

| Atom | From the defect (Å) | Offset x, y, z (Å) | Moved (Å) |
|---|---|---|---|
| Sc8 (the defect's) | 0.00 | 0.00 0.00 0.00 | 0.05 |
| I25 | 2.70 | −0.05 −2.70 0.06 | 0.04 |
| I21 | 2.71 | −2.61 0.66 0.21 | 0.02 |
| I51 | 2.72 | 1.49 1.02 −2.03 | 0.03 |
| I36 | 2.74 | 1.30 1.05 2.18 | 0.07 |
| I33 | 4.51 | −1.31 −1.14 −4.17 | 0.03 |
| Tl72 | 4.63 | −3.32 −2.56 1.96 | 0.18 |
| I14 | 4.64 | 4.04 −2.28 0.05 | 0.04 |
| Tl61 | 4.67 | 2.17 −2.60 −3.22 | 0.24 |
| Tl65 | 4.70 | 4.54 1.15 0.33 | 0.10 |
| Tl67 | 4.73 | 2.16 4.20 0.31 | 0.09 |
| Rb9 | 4.77 | 2.05 −2.54 3.47 | 0.10 |
| Hg53 | 4.77 | −3.01 1.87 −3.19 | 0.13 |
| I23 | 4.78 | −1.34 4.59 0.20 | 0.03 |

VASP's levels round the last filled one were these, in eV.

```
 k-point     1 :       0.2300   -0.2300   -0.2500
  band No.  band energies     occupation
    289       1.3515      2.00000
    290       1.3906      2.00000
    291       1.3934      2.00000
    292       1.4319      2.00000
    293       1.4441      2.00000
    294       1.4605      2.00000
    295       4.0107      0.00000
    296       4.0200      0.00000
    297       4.0746      0.00000
    298       4.1991      0.00000
    299       4.2689      0.00000
    300       4.3713      0.00000
```

The mean potential at the atoms differs from the perfect cell's so that −0.021 eV is added to each, and the perfect cell's highest filled level, 1.418 eV, is taken away. The shares are from VASP's projections on the atoms.

| Band | Level (eV) | Filling | Atoms spanned | Largest shares |
|---|---|---|---|---|
| 294 | 0.02 | 1.00 | 17.9 | I19 15%, I17 12%, I37 7% |
| 295 | 2.57 | 0.00 | 1.4 | Sc8 86%, I51 3% |

VASP's potentials at the atoms were these, in eV.

```
       1 -42.6637       2 -42.7663       3 -42.7386       4 -42.7291       5 -42.6797
       6 -42.7060       7 -42.7424       8 -54.0310       9 -14.8411      10 -14.7836
      11 -14.7621      12 -14.6968      13 -97.7103      14 -97.8102      15 -97.9800
      16 -98.0063      17 -97.2680      18 -97.9969      19 -97.2563      20 -98.0058
      21 -98.3805      22 -97.9354      23 -97.8415      24 -97.9913      25 -98.3753
      26 -97.9176      27 -97.9472      28 -97.9151      29 -97.8597      30 -97.9451
      31 -97.9594      32 -97.8738      33 -97.7609      34 -97.8030      35 -97.9781
      36 -98.5126      37 -97.2754      38 -97.9938      39 -97.2732      40 -97.9913
      41 -97.8446      42 -97.9039      43 -97.8392      44 -97.9561      45 -97.8017
      46 -97.9537      47 -97.9386      48 -97.9213      49 -97.7471      50 -97.9743
      51 -98.4335      52 -97.9071      53 -45.9134      54 -45.9051      55 -45.8466
      56 -45.8490      57 -92.5040      58 -92.4619      59 -92.5214      60 -92.4559
      61 -92.6564      62 -92.4810      63 -92.4821      64 -92.3715      65 -92.5174
      66 -92.4559      67 -92.5048      68 -92.4727      69 -92.5945      70 -92.5333
      71 -92.5279      72 -92.4291
```

The point-charge model gives +0.084 eV for the images. Beyond 6.50 Å the 41 far atoms' potentials differ from the model's by −0.024 V, with a scatter of 0.033 V. So E_corr = 0.084 − (+1)(−0.024) = +0.108 eV.

E_defect − E_perfect = −2180.1902 − (−2169.5808) = −10.609 eV.

With the second sampling of k the same atoms gave this.

```
   1 F= -.21801909E+04 E0= -.21801909E+04  d E =-.129366E-21
```

There the difference is −2180.1909 − (−2169.5839) = −10.607 eV. The error bar is √(0.002² + 0.033² + 0.002²), which is rounded to 0.03 eV.

Against the pure elements, with E_F = 0, E_f = −10.609 + (0.108) + (−4.028) − (−11.085) + (+1)(1.164) = −2.28 ± 0.03 eV. It becomes −2.28 + (−2.50) − (−4.11) = −0.67 eV when fixed by the rival phases.

##### Charge 0

VASP printed this energy after each step of the relaxation, in eV, and then these last iterations.

```
   1 F= -.21760748E+04 E0= -.21760748E+04  d E =-.127524E-04  mag=     0.9530
   1 F= -.21762039E+04 E0= -.21762039E+04  d E =-.217620E+04  mag=     1.0002
   2 F= -.21762556E+04 E0= -.21762556E+04  d E =-.217626E+04  mag=     1.0000
   3 F= -.21762210E+04 E0= -.21762210E+04  d E =-.217622E+04  mag=     1.0001
   4 F= -.21763273E+04 E0= -.21763273E+04  d E =-.217633E+04  mag=     1.0000
   5 F= -.21763200E+04 E0= -.21763200E+04  d E =-.217632E+04  mag=     0.9998
   6 F= -.21763832E+04 E0= -.21763832E+04  d E =-.217638E+04  mag=     1.0001
   7 F= -.21763962E+04 E0= -.21763962E+04  d E =-.217640E+04  mag=     1.0001
   8 F= -.21763983E+04 E0= -.21763983E+04  d E =-.217640E+04  mag=     1.0000
   9 F= -.21764127E+04 E0= -.21764127E+04  d E =-.217641E+04  mag=     1.0001
  10 F= -.21764117E+04 E0= -.21764117E+04  d E =-.217641E+04  mag=     1.0000
  11 F= -.21764156E+04 E0= -.21764156E+04  d E =-.217642E+04  mag=     0.9999
  12 F= -.21764161E+04 E0= -.21764161E+04  d E =-.217642E+04  mag=     1.0000
   1 F= -.21764176E+04 E0= -.21764176E+04  d E =-.205461E-25  mag=     1.0000

       N       E                     dE             d eps       ncg     rms          rms(c)
...
DAV:   4    -0.217641685682E+04    0.45022E-02   -0.61774E-02  1500   0.497E-01    0.316E-01
DAV:   5    -0.217641820665E+04   -0.13498E-02   -0.20586E-02  1515   0.216E-01    0.508E-01
DAV:   6    -0.217641795673E+04    0.24992E-03   -0.11723E-03  1185   0.616E-02    0.359E-01
DAV:   7    -0.217641777346E+04    0.18327E-03   -0.27938E-04   795   0.360E-02    0.251E-01
DAV:   8    -0.217641758011E+04    0.19335E-03   -0.12686E-03  1200   0.736E-02    0.141E-01
DAV:   9    -0.217641757352E+04    0.65899E-05   -0.23385E-04   720   0.275E-02
   1 F= -.21764176E+04 E0= -.21764176E+04  d E =-.205461E-25  mag=     1.0000

  free  energy   TOTEN  =     -2176.41757352 eV
  energy  without entropy=    -2176.41757352  energy(sigma->0) =    -2176.41757352
```

It has 1 electron more than the nominal charges would give. It started from PET-MAD's structure, with the bonds round one or two ions bent to hold the extra charge, slightly shaken. In 14 steps F fell by 0.34 eV, E0 ended at −2176.4176 eV, and the largest force ended at 0.018 eV/Å. The cell's moment is 1.00 μB. The relaxation and the second sampling of k took 34 min of wall time on 60 CPU cores.

Its atoms are Mg 1 to 7, Sc 8, Rb 9 to 12, I 13 to 52, Hg 53 to 56 and Tl 57 to 72. These are the relaxed atoms nearest to the defect, and any others that moved far or hold much spin, with the moments that VASP found in their spheres.

| Atom | From the defect (Å) | Offset x, y, z (Å) | Moved (Å) | Moment (μB) |
|---|---|---|---|---|
| Sc8 (the defect's) | 0.00 | 0.00 0.00 0.00 | 0.14 | 0.02 |
| I21 | 2.71 | −2.62 0.60 0.29 | 0.07 | 0.00 |
| I25 | 2.71 | 0.00 −2.71 0.09 | 0.05 | 0.00 |
| I51 | 2.72 | 1.58 0.99 −1.98 | 0.08 | 0.00 |
| I36 | 2.74 | 1.31 1.01 2.19 | 0.13 | 0.00 |
| I33 | 4.42 | −1.25 −1.22 −4.06 | 0.05 | 0.01 |
| Tl72 | 4.62 | −3.25 −2.56 2.05 | 0.15 | 0.00 |
| Hg53 | 4.63 | −2.99 1.74 −3.07 | 0.11 | 0.19 |
| Tl61 | 4.69 | 2.23 −2.64 −3.17 | 0.26 | 0.00 |
| Tl65 | 4.70 | 4.55 1.10 0.38 | 0.05 | 0.00 |
| I23 | 4.72 | −1.26 4.54 0.32 | 0.03 | 0.01 |
| I14 | 4.73 | 4.10 −2.36 0.11 | 0.05 | 0.00 |
| Hg54 | 4.74 | −0.90 3.52 −3.05 | 0.12 | 0.19 |
| Tl67 | 4.74 | 2.23 4.18 0.25 | 0.20 | 0.00 |
| I20 | 6.21 | −5.42 −0.08 −3.03 | 0.37 | 0.08 |
| I38 | 6.26 | 1.57 5.23 −3.05 | 0.34 | 0.09 |

VASP's levels round the last filled one were these, in eV.

```
 spin component 1
 k-point     1 :       0.2300   -0.2300   -0.2500
  band No.  band energies     occupation
    290       1.4220      1.00000
    291       1.4345      1.00000
    292       1.4566      1.00000
    293       1.4620      1.00000
    294       1.5389      1.00000
    295       3.4010      1.00000
    296       3.9879      0.00000
    297       4.0199      0.00000
    298       4.1487      0.00000
    299       4.1975      0.00000
    300       4.3412      0.00000
    301       4.3707      0.00000
 spin component 2
 k-point     1 :       0.2300   -0.2300   -0.2500
  band No.  band energies     occupation
    289       1.4020      1.00000
    290       1.4299      1.00000
    291       1.4437      1.00000
    292       1.4637      1.00000
    293       1.4681      1.00000
    294       1.5827      1.00000
    295       3.7528      0.00000
    296       4.0034      0.00000
    297       4.0368      0.00000
    298       4.2013      0.00000
    299       4.2150      0.00000
    300       4.3672      0.00000
```

The mean potential at the atoms differs from the perfect cell's so that −0.038 eV is added to each, and the perfect cell's highest filled level, 1.418 eV, is taken away. The shares are from VASP's projections on the atoms.

| Spin | Band | Level (eV) | Filling | Atoms spanned | Largest shares |
|---|---|---|---|---|---|
| up | 295 | 1.94 | 1.00 | 5.2 | Hg54 28%, Hg53 28%, I38 13% |
| up | 296 | 2.53 | 0.00 | 1.3 | Sc8 89% |
| down | 294 | 0.13 | 1.00 | 20.1 | Hg53 11%, Hg54 10%, I37 9% |
| down | 295 | 2.30 | 0.00 | 5.7 | Hg54 27%, Hg53 27%, I38 11% |

E_defect − E_perfect = −2176.4176 − (−2169.5808) = −6.837 eV.

With the second sampling of k the same atoms gave this.

```
   1 F= -.21763574E+04 E0= -.21763574E+04  d E =-.209479E-16  mag=     0.9996
```

There the difference is −2176.3574 − (−2169.5839) = −6.773 eV. The error bar is √(0.063² + 0.002²), which is rounded to 0.07 eV.

Against the pure elements, with E_F = 0, E_f = −6.837 + (−4.028) − (−11.085) = 0.22 ± 0.07 eV. It becomes 0.22 + (−2.50) − (−4.11) = 1.83 eV when fixed by the rival phases.

##### Charge −1

VASP printed this energy after each step of the relaxation, in eV, and then these last iterations.

```
   1 F= -.21725544E+04 E0= -.21725544E+04  d E =-.359407E-12
   1 F= -.21728404E+04 E0= -.21728404E+04  d E =-.217284E+04
   2 F= -.21729419E+04 E0= -.21729419E+04  d E =-.217294E+04
   3 F= -.21729661E+04 E0= -.21729661E+04  d E =-.217297E+04
   4 F= -.21729709E+04 E0= -.21729709E+04  d E =-.217297E+04
   5 F= -.21729726E+04 E0= -.21729726E+04  d E =-.217297E+04
   6 F= -.21729708E+04 E0= -.21729708E+04  d E =-.217297E+04
   7 F= -.21729780E+04 E0= -.21729780E+04  d E =-.217298E+04
   8 F= -.21729789E+04 E0= -.21729789E+04  d E =-.217298E+04
   9 F= -.21729818E+04 E0= -.21729818E+04  d E =-.217298E+04
  10 F= -.21729798E+04 E0= -.21729798E+04  d E =-.217298E+04
  11 F= -.21729889E+04 E0= -.21729889E+04  d E =-.217299E+04
  12 F= -.21729969E+04 E0= -.21729969E+04  d E =-.217300E+04
  13 F= -.21730102E+04 E0= -.21730102E+04  d E =-.217301E+04
  14 F= -.21730151E+04 E0= -.21730151E+04  d E =-.217302E+04
  15 F= -.21730370E+04 E0= -.21730370E+04  d E =-.217304E+04
  16 F= -.21730520E+04 E0= -.21730520E+04  d E =-.217305E+04
  17 F= -.21730581E+04 E0= -.21730581E+04  d E =-.217306E+04
  18 F= -.21730883E+04 E0= -.21730883E+04  d E =-.217309E+04
  19 F= -.21731364E+04 E0= -.21731364E+04  d E =-.217314E+04
  20 F= -.21732179E+04 E0= -.21732179E+04  d E =-.217322E+04
  21 F= -.21732206E+04 E0= -.21732206E+04  d E =-.217322E+04
  22 F= -.21732852E+04 E0= -.21732852E+04  d E =-.217329E+04
  23 F= -.21733379E+04 E0= -.21733379E+04  d E =-.217334E+04
  24 F= -.21734711E+04 E0= -.21734711E+04  d E =-.217347E+04
  25 F= -.21735526E+04 E0= -.21735526E+04  d E =-.217355E+04
  26 F= -.21736260E+04 E0= -.21736260E+04  d E =-.217363E+04
  27 F= -.21736903E+04 E0= -.21736903E+04  d E =-.217369E+04
  28 F= -.21737312E+04 E0= -.21737312E+04  d E =-.217373E+04
  29 F= -.21737627E+04 E0= -.21737627E+04  d E =-.217376E+04
  30 F= -.21737891E+04 E0= -.21737891E+04  d E =-.217379E+04
  31 F= -.21738072E+04 E0= -.21738072E+04  d E =-.217381E+04
  32 F= -.21738169E+04 E0= -.21738169E+04  d E =-.217382E+04
  33 F= -.21738239E+04 E0= -.21738239E+04  d E =-.217382E+04
  34 F= -.21738251E+04 E0= -.21738251E+04  d E =-.217383E+04
  35 F= -.21737630E+04 E0= -.21737630E+04  d E =-.217376E+04
  36 F= -.21738246E+04 E0= -.21738246E+04  d E =-.217382E+04
  37 F= -.21738237E+04 E0= -.21738237E+04  d E =-.217382E+04
  38 F= -.21738198E+04 E0= -.21738198E+04  d E =-.217382E+04
  39 F= -.21738085E+04 E0= -.21738085E+04  d E =-.217381E+04
  40 F= -.21738146E+04 E0= -.21738146E+04  d E =-.217381E+04
   1 F= -.21738147E+04 E0= -.21738147E+04  d E =-.474079E-52

       N       E                     dE             d eps       ncg     rms          rms(c)
DAV:   1    -0.217381474682E+04   -0.21738E+04   -0.34269E-04   392   0.605E-02    0.348E-02
DAV:   2    -0.217381474768E+04   -0.85624E-06   -0.17439E-04   360   0.362E-02    0.199E-02
DAV:   3    -0.217381474482E+04    0.28577E-05   -0.31624E-05   320   0.232E-02    0.188E-02
DAV:   4    -0.217381474332E+04    0.14954E-05   -0.11226E-05   320   0.114E-02
   1 F= -.21738147E+04 E0= -.21738147E+04  d E =-.474079E-52

  free  energy   TOTEN  =     -2173.81474332 eV
  energy  without entropy=    -2173.81474332  energy(sigma->0) =    -2173.81474332
```

It has 2 electrons more than the nominal charges would give. It started from the neutral state's atoms. In 42 steps F fell by 1.26 eV, E0 ended at −2173.8147 eV, and the largest force ended at 0.083 eV/Å. Its electrons are even in number, and this run had no unpaired spins. The relaxation and the second sampling of k took 59 min of wall time on 16 CPU cores.

Its atoms are Mg 1 to 7, Sc 8, Rb 9 to 12, I 13 to 52, Hg 53 to 56 and Tl 57 to 72. These are the relaxed atoms nearest to the defect, and any others that moved far.

| Atom | From the defect (Å) | Offset x, y, z (Å) | Moved (Å) |
|---|---|---|---|
| Sc8 (the defect's) | 0.00 | 0.00 0.00 0.00 | 0.87 |
| I21 | 2.81 | −2.57 0.54 0.98 | 0.15 |
| Hg54 | 2.81 | −0.02 2.59 −1.09 | 1.61 |
| I51 | 2.81 | 2.42 0.22 −1.43 | 1.03 |
| I25 | 2.83 | 0.05 −2.72 0.80 | 0.13 |
| I36 | 2.91 | 1.30 0.90 2.44 | 0.61 |
| I33 | 3.22 | −1.07 −0.99 −2.87 | 0.58 |
| Tl61 | 4.39 | 2.10 −3.04 −2.36 | 0.48 |
| Hg53 | 4.46 | −2.46 2.61 −2.66 | 1.03 |
| Tl67 | 4.79 | 2.29 4.05 1.11 | 0.05 |
| Tl72 | 4.82 | −3.12 −2.51 2.69 | 0.09 |
| Tl65 | 4.90 | 4.68 0.99 1.03 | 0.12 |
| I23 | 4.93 | −1.20 4.62 1.24 | 0.26 |
| I14 | 4.94 | 4.18 −2.46 0.90 | 0.12 |
| Mg5 | 5.11 | 0.21 −0.03 −5.10 | 0.34 |
| I52 | 5.94 | −1.09 −1.05 5.75 | 0.32 |
| I40 | 6.35 | 5.90 −0.10 −2.36 | 0.40 |
| Tl60 | 8.12 | 0.53 6.16 −5.26 | 0.42 |
| Tl69 | 8.38 | −7.77 −2.11 −2.31 | 0.70 |

These pairs are much closer than any of their kind in the perfect crystal: Hg–Tl at 3.51 Å.

VASP's levels round the last filled one were these, in eV.

```
 k-point     1 :       0.2300   -0.2300   -0.2500
  band No.  band energies     occupation
    290       1.4002      2.00000
    291       1.4186      2.00000
    292       1.4422      2.00000
    293       1.4629      2.00000
    294       1.6327      2.00000
    295       2.4039      2.00000
    296       4.1891      0.00000
    297       4.2527      0.00000
    298       4.2690      0.00000
    299       4.4120      0.00000
    300       4.6948      0.00000
    301       4.8523      0.00000
```

The mean potential at the atoms differs from the perfect cell's so that −0.036 eV is added to each, and the perfect cell's highest filled level, 1.418 eV, is taken away. The shares are from VASP's projections on the atoms.

| Band | Level (eV) | Filling | Atoms spanned | Largest shares |
|---|---|---|---|---|
| 294 | 0.18 | 1.00 | 15 | Hg53 16%, I38 14%, Hg54 8% |
| 295 | 0.95 | 1.00 | 6.7 | Hg53 26%, Hg54 23%, Sc8 10% |
| 296 | 2.73 | 0.00 | 2 | Sc8 70%, Hg56 6%, Hg55 6% |

VASP's potentials at the atoms were these, in eV.

```
       1 -42.7610       2 -42.8014       3 -42.7734       4 -42.7435       5 -42.9082
       6 -42.8160       7 -42.8279       8 -53.7286       9 -14.9225      10 -14.8521
      11 -14.8724      12 -14.8614      13 -97.7427      14 -97.7595      15 -98.0569
      16 -98.0375      17 -97.3882      18 -98.0653      19 -97.2470      20 -97.3092
      21 -97.9489      22 -97.9005      23 -97.8532      24 -98.0172      25 -98.0195
      26 -97.9065      27 -98.0826      28 -97.9601      29 -97.8293      30 -98.0085
      31 -98.0862      32 -97.9453      33 -98.1594      34 -97.9621      35 -97.9977
      36 -98.0539      37 -97.2148      38 -97.4605      39 -97.3218      40 -97.9263
      41 -97.8953      42 -98.1110      43 -97.9352      44 -97.9418      45 -97.7704
      46 -98.0256      47 -97.9387      48 -98.0470      49 -97.9820      50 -98.0181
      51 -98.1159      52 -98.0537      53 -44.4400      54 -45.2378      55 -45.9375
      56 -45.9590      57 -92.5042      58 -92.5344      59 -92.5741      60 -92.5099
      61 -92.5887      62 -92.5107      63 -92.5452      64 -92.3983      65 -92.5113
      66 -92.5926      67 -92.5059      68 -92.6265      69 -92.4984      70 -92.5783
      71 -92.5163      72 -92.4666
```

The point-charge model gives +0.084 eV for the images. Beyond 6.50 Å the 44 far atoms' potentials differ from the model's by −0.025 V, with a scatter of 0.067 V. So E_corr = 0.084 − (−1)(−0.025) = +0.059 eV.

E_defect − E_perfect = −2173.8147 − (−2169.5808) = −4.234 eV.

With the second sampling of k the same atoms gave this.

```
   1 F= -.21737859E+04 E0= -.21737859E+04  d E =-.827460E-46
```

There the difference is −2173.7859 − (−2169.5839) = −4.202 eV. The error bar is √(0.032² + 0.067² + 0.016²), which is rounded to 0.08 eV.

Against the pure elements, with E_F = 0, E_f = −4.234 + (0.059) + (−4.028) − (−11.085) + (−1)(1.164) = 1.72 ± 0.08 eV. It becomes 1.72 + (−2.50) − (−4.11) = 3.32 eV when fixed by the rival phases.

##### Its transition levels

Its lowest states cross where E_F = (1.72 − (−2.28))/2 = 2.00 eV, from +1 to −1.

#### The Li-on-Mg substitute, on site Mg2

##### Charge 0

VASP printed this energy after each step of the relaxation, in eV, and then these last iterations.

```
   1 F= -.21661063E+04 E0= -.21661029E+04  d E =-.690628E-02  mag=     0.9729
   1 F= -.21663074E+04 E0= -.21663041E+04  d E =-.216631E+04  mag=     0.9209
   2 F= -.21663372E+04 E0= -.21663337E+04  d E =-.216634E+04  mag=     0.9768
   3 F= -.21663464E+04 E0= -.21663421E+04  d E =-.216635E+04  mag=     1.0246
   4 F= -.21663546E+04 E0= -.21663505E+04  d E =-.216635E+04  mag=     1.0043
   5 F= -.21663042E+04 E0= -.21663019E+04  d E =-.216630E+04  mag=     0.9308
   6 F= -.21663663E+04 E0= -.21663626E+04  d E =-.216637E+04  mag=     1.0375
   7 F= -.21663259E+04 E0= -.21663248E+04  d E =-.216633E+04  mag=     0.9544
   8 F= -.21663795E+04 E0= -.21663768E+04  d E =-.216638E+04  mag=     1.0005
   9 F= -.21663851E+04 E0= -.21663834E+04  d E =-.216639E+04  mag=     1.0025
  10 F= -.21663939E+04 E0= -.21663920E+04  d E =-.216639E+04  mag=     1.0036
  11 F= -.21663885E+04 E0= -.21663875E+04  d E =-.216639E+04  mag=     0.9950
  12 F= -.21664078E+04 E0= -.21664070E+04  d E =-.216641E+04  mag=     0.9961
  13 F= -.21664056E+04 E0= -.21664051E+04  d E =-.216641E+04  mag=     0.9999
  14 F= -.21664103E+04 E0= -.21664100E+04  d E =-.216641E+04  mag=     1.0025
  15 F= -.21663764E+04 E0= -.21663764E+04  d E =-.216638E+04  mag=     1.0008
  16 F= -.21664144E+04 E0= -.21664143E+04  d E =-.216641E+04  mag=     1.0043
  17 F= -.21664142E+04 E0= -.21664142E+04  d E =-.216641E+04  mag=     0.9990
   1 F= -.21664150E+04 E0= -.21664150E+04  d E =-.393804E-04  mag=     0.9999

       N       E                     dE             d eps       ncg     rms          rms(c)
...
DAV:   4    -0.216641345362E+04    0.11943E-02   -0.87590E-02  1395   0.612E-01    0.376E-01
DAV:   5    -0.216641575348E+04   -0.22999E-02   -0.30313E-02  1380   0.240E-01    0.634E-01
DAV:   6    -0.216641553497E+04    0.21851E-03   -0.13917E-03  1170   0.581E-02    0.501E-01
DAV:   7    -0.216641525695E+04    0.27802E-03   -0.31908E-04   855   0.308E-02    0.404E-01
DAV:   8    -0.216641499622E+04    0.26073E-03   -0.20050E-03  1200   0.675E-02    0.164E-01
DAV:   9    -0.216641499390E+04    0.23249E-05   -0.24556E-04   825   0.235E-02
   1 F= -.21664150E+04 E0= -.21664150E+04  d E =-.393804E-04  mag=     0.9999

  free  energy   TOTEN  =     -2166.41499390 eV
  energy  without entropy=    -2166.41495452  energy(sigma->0) =    -2166.41497421
```

It started from PET-MAD's structure, with the bonds round one or two ions bent to hold the extra charge, slightly shaken. In 19 steps F fell by 0.31 eV, E0 ended at −2166.4150 eV, and the largest force ended at 0.022 eV/Å. The cell's moment is 1.00 μB. The relaxation and the second sampling of k took 26 min of wall time on 60 CPU cores.

Its atoms are Li 1, Mg 2 to 8, Rb 9 to 12, I 13 to 52, Hg 53 to 56 and Tl 57 to 72. These are the relaxed atoms nearest to the defect, and any others that moved far or hold much spin, with the moments that VASP found in their spheres.

| Atom | From the defect (Å) | Offset x, y, z (Å) | Moved (Å) | Moment (μB) |
|---|---|---|---|---|
| Li1 (the defect's) | 0.00 | 0.00 0.00 0.00 | 0.06 | 0.00 |
| I25 | 2.72 | −0.05 −2.72 −0.05 | 0.02 | 0.01 |
| I51 | 2.75 | 1.45 1.00 −2.10 | 0.06 | 0.04 |
| I36 | 2.75 | 1.37 1.09 2.12 | 0.07 | 0.00 |
| I21 | 2.76 | −2.68 0.65 0.03 | 0.11 | 0.09 |
| Tl61 | 4.23 | 1.86 −2.43 −2.92 | 0.30 | 0.01 |
| Tl72 | 4.37 | −3.13 −2.58 1.63 | 0.17 | 0.00 |
| Hg53 | 4.41 | −2.89 1.54 −2.95 | 0.32 | 0.06 |
| Tl65 | 4.51 | 4.37 1.08 0.26 | 0.08 | 0.00 |
| Tl67 | 4.53 | 2.11 4.00 0.26 | 0.07 | 0.01 |
| Hg54 | 4.53 | −0.84 3.27 −3.03 | 0.24 | 0.06 |
| Rb9 | 4.56 | 2.00 −2.49 3.25 | 0.08 | 0.00 |
| I33 | 4.62 | −1.37 −1.16 −4.26 | 0.08 | 0.03 |
| Rb10 | 4.63 | −1.93 2.59 3.31 | 0.04 | 0.00 |

VASP's levels round the last filled one were these, in eV.

```
 spin component 1
 k-point     1 :       0.2300   -0.2300   -0.2500
  band No.  band energies     occupation
    285       1.2811      1.00000
    286       1.2964      1.00000
    287       1.3132      1.00000
    288       1.3359      1.00000
    289       1.3559      1.00000
    290       1.3736      0.99995
    291       3.8674      0.00000
    292       4.1388      0.00000
    293       4.8265      0.00000
    294       4.8694      0.00000
    295       4.8834      0.00000
    296       4.9643      0.00000
 spin component 2
 k-point     1 :       0.2300   -0.2300   -0.2500
  band No.  band energies     occupation
    284       1.2700      1.00000
    285       1.3043      1.00000
    286       1.3163      1.00000
    287       1.3382      1.00000
    288       1.3566      1.00000
    289       1.3807      0.99967
    290       1.4765      0.00038
    291       3.8983      0.00000
    292       4.1509      0.00000
    293       4.8304      0.00000
    294       4.8739      0.00000
    295       4.8879      0.00000
```

The mean potential at the atoms differs from the perfect cell's so that +0.038 eV is added to each, and the perfect cell's highest filled level, 1.418 eV, is taken away. The shares are from VASP's projections on the atoms.

| Spin | Band | Level (eV) | Filling | Atoms spanned | Largest shares |
|---|---|---|---|---|---|
| up | 290 | −0.01 | 1.00 | 19.4 | I39 16%, I37 10%, Tl64 4% |
| up | 291 | 2.49 | 0.00 | 6.7 | Hg53 24%, Hg54 24%, I38 11% |
| down | 289 | 0.00 | 1.00 | 9.5 | I39 25%, I37 17%, Tl70 6% |
| down | 290 | 0.10 | 0.00 | 17 | I21 12%, Hg53 11%, Hg54 10% |
| down | 291 | 2.52 | 0.00 | 7.4 | Hg53 23%, Hg54 22%, I38 11% |

The orbital that holds the hole, or part of it, spans 17 atoms and lies near the valence band's edge, so the hole has gone to the band. From this start the defect doesn't localise that carrier, so this isn't counted as a charge state of its own. The carrier is taken as free, which leaves out any weaker binding.

##### Charge −1

VASP printed this energy after each step of the relaxation, in eV, and then these last iterations.

```
   1 F= -.21647974E+04 E0= -.21647974E+04  d E =-.133853E-18
   1 F= -.21649323E+04 E0= -.21649323E+04  d E =-.216493E+04
   2 F= -.21649720E+04 E0= -.21649720E+04  d E =-.216497E+04
   3 F= -.21649779E+04 E0= -.21649779E+04  d E =-.216498E+04
   4 F= -.21649778E+04 E0= -.21649778E+04  d E =-.216498E+04
   5 F= -.21649656E+04 E0= -.21649656E+04  d E =-.216497E+04
   6 F= -.21647143E+04 E0= -.21647143E+04  d E =-.216471E+04
   7 F= -.21649596E+04 E0= -.21649596E+04  d E =-.216496E+04
   8 F= -.21649619E+04 E0= -.21649619E+04  d E =-.216496E+04
   9 F= -.21649733E+04 E0= -.21649733E+04  d E =-.216497E+04
  10 F= -.21649791E+04 E0= -.21649791E+04  d E =-.216498E+04
  11 F= -.21649826E+04 E0= -.21649826E+04  d E =-.216498E+04
  12 F= -.21649795E+04 E0= -.21649795E+04  d E =-.216498E+04
   1 F= -.21649810E+04 E0= -.21649810E+04  d E =-.245293E-13

       N       E                     dE             d eps       ncg     rms          rms(c)
...
DAV:   5    -0.216498392940E+04   -0.13084E-01   -0.13593E-01   640   0.448E-01    0.119E+00
DAV:   6    -0.216498253962E+04    0.13898E-02   -0.32519E-03   544   0.929E-02    0.100E+00
DAV:   7    -0.216498228240E+04    0.25722E-03   -0.33971E-04   392   0.296E-02    0.904E-01
DAV:   8    -0.216498106886E+04    0.12135E-02   -0.24553E-03   544   0.831E-02    0.455E-01
DAV:   9    -0.216498099554E+04    0.73326E-04   -0.19670E-03   536   0.584E-02    0.139E-01
DAV:  10    -0.216498100301E+04   -0.74720E-05   -0.14566E-04   360   0.186E-02
   1 F= -.21649810E+04 E0= -.21649810E+04  d E =-.245293E-13

  free  energy   TOTEN  =     -2164.98100301 eV
  energy  without entropy=    -2164.98100301  energy(sigma->0) =    -2164.98100301
```

At this charge every ion could keep its nominal one. It started from the perfect crystal's positions, slightly shaken. In 14 steps F fell by 0.18 eV, E0 ended at −2164.9810 eV, and the largest force ended at 0.033 eV/Å. Its electrons are even in number, and this run had no unpaired spins. The relaxation and the second sampling of k took 31 min of wall time on 16 CPU cores.

Its atoms are Li 1, Mg 2 to 8, Rb 9 to 12, I 13 to 52, Hg 53 to 56 and Tl 57 to 72. These are the relaxed atoms nearest to the defect, and any others that moved far.

| Atom | From the defect (Å) | Offset x, y, z (Å) | Moved (Å) |
|---|---|---|---|
| Li1 (the defect's) | 0.00 | 0.00 0.00 0.00 | 0.05 |
| I21 | 2.72 | −2.65 0.63 0.12 | 0.04 |
| I25 | 2.74 | −0.03 −2.74 −0.02 | 0.02 |
| I51 | 2.74 | 1.52 0.98 −2.06 | 0.04 |
| I36 | 2.77 | 1.37 1.09 2.14 | 0.06 |
| Tl61 | 4.22 | 1.86 −2.41 −2.93 | 0.30 |
| Tl72 | 4.29 | −3.14 −2.45 1.62 | 0.19 |
| Tl65 | 4.48 | 4.35 1.06 0.24 | 0.10 |
| Tl67 | 4.51 | 2.08 3.99 0.27 | 0.09 |
| Hg53 | 4.54 | −2.93 1.67 −3.04 | 0.15 |
| Rb9 | 4.57 | 2.00 −2.49 3.26 | 0.08 |
| Rb10 | 4.60 | −1.95 2.55 3.30 | 0.06 |
| I33 | 4.62 | −1.32 −1.20 −4.27 | 0.02 |
| Hg54 | 4.64 | −0.91 3.32 −3.10 | 0.12 |

VASP's levels round the last filled one were these, in eV.

```
 k-point     1 :       0.2300   -0.2300   -0.2500
  band No.  band energies     occupation
    285       1.3065      2.00000
    286       1.3307      2.00000
    287       1.3436      2.00000
    288       1.3748      2.00000
    289       1.3842      2.00000
    290       1.4180      2.00000
    291       4.0050      0.00000
    292       4.2080      0.00000
    293       4.8167      0.00000
    294       4.8585      0.00000
    295       4.8808      0.00000
    296       4.9769      0.00000
```

The mean potential at the atoms differs from the perfect cell's so that +0.024 eV is added to each, and the perfect cell's highest filled level, 1.418 eV, is taken away. The shares are from VASP's projections on the atoms.

| Band | Level (eV) | Filling | Atoms spanned | Largest shares |
|---|---|---|---|---|
| 290 | 0.02 | 1.00 | 16.2 | I19 16%, I21 11%, I17 9% |
| 291 | 2.61 | 0.00 | 9.4 | Hg56 15%, Hg55 15%, Hg53 14% |

VASP's potentials at the atoms were these, in eV.

```
       1 -29.2354       2 -42.8355       3 -42.8293       4 -42.7978       5 -42.8892
       6 -42.8484       7 -42.8010       8 -42.8532       9 -14.9080      10 -14.8425
      11 -14.9537      12 -14.8822      13 -97.8720      14 -97.9573      15 -98.0323
      16 -97.9960      17 -97.3475      18 -98.1261      19 -97.3409      20 -98.0900
      21 -97.5977      22 -98.0483      23 -97.9662      24 -98.0157      25 -97.5868
      26 -98.0273      27 -98.0530      28 -98.0798      29 -97.7759      30 -98.1099
      31 -98.0106      32 -98.0314      33 -97.9264      34 -97.9046      35 -98.0106
      36 -97.7022      37 -97.3507      38 -98.0767      39 -97.3511      40 -98.1041
      41 -97.9029      42 -98.0715      43 -97.9295      44 -97.9919      45 -97.8933
      46 -97.9904      47 -98.0479      48 -98.0795      49 -97.8711      50 -98.0488
      51 -97.7155      52 -98.0515      53 -45.9403      54 -45.9462      55 -46.0053
      56 -46.0077      57 -92.4898      58 -92.6040      59 -92.4899      60 -92.6021
      61 -92.6410      62 -92.6156      63 -92.6358      64 -92.5044      65 -92.5466
      66 -92.6165      67 -92.5568      68 -92.6161      69 -92.7575      70 -92.5063
      71 -92.5308      72 -92.4185
```

The point-charge model gives +0.084 eV for the images. Beyond 6.50 Å the 41 far atoms' potentials differ from the model's by +0.014 V, with a scatter of 0.037 V. So E_corr = 0.084 − (−1)(0.014) = +0.098 eV.

E_defect − E_perfect = −2164.9810 − (−2169.5808) = 4.600 eV.

With the second sampling of k the same atoms gave this.

```
   1 F= -.21649806E+04 E0= -.21649806E+04  d E =-.717866E-13
```

There the difference is −2164.9806 − (−2169.5839) = 4.603 eV. The error bar is √(0.003² + 0.037² + 0.008²), which is rounded to 0.04 eV.

Against the pure elements, with E_F = 0, E_f = 4.600 + (0.098) + (−4.028) − (−2.315) + (−1)(1.164) = 1.82 ± 0.04 eV. It becomes 1.82 + (−2.50) − (−2.19) = 1.51 eV when fixed by the rival phases.

##### Its transition levels

Only charge −1 counts as a state of its own, so no level is found.

#### The Ba-on-Tl substitute, on site Tl6

##### Charge +1

VASP printed this energy after each step of the relaxation, in eV, and then these last iterations.

```
   1 F= -.21495785E+04 E0= -.21495785E+04  d E =-.208479E-11
   1 F= -.21496721E+04 E0= -.21496721E+04  d E =-.214967E+04
   2 F= -.21497226E+04 E0= -.21497226E+04  d E =-.214972E+04
   3 F= -.21497259E+04 E0= -.21497259E+04  d E =-.214973E+04
   4 F= -.21497310E+04 E0= -.21497310E+04  d E =-.214973E+04
   5 F= -.21497312E+04 E0= -.21497312E+04  d E =-.214973E+04
   6 F= -.21497307E+04 E0= -.21497307E+04  d E =-.214973E+04
   7 F= -.21497178E+04 E0= -.21497178E+04  d E =-.214972E+04
   8 F= -.21497162E+04 E0= -.21497162E+04  d E =-.214972E+04
   9 F= -.21496798E+04 E0= -.21496798E+04  d E =-.214968E+04
  10 F= -.21497254E+04 E0= -.21497254E+04  d E =-.214973E+04
  11 F= -.21497295E+04 E0= -.21497295E+04  d E =-.214973E+04
  12 F= -.21497107E+04 E0= -.21497107E+04  d E =-.214971E+04
   1 F= -.21497107E+04 E0= -.21497107E+04  d E =-.164926E-40
   1 F= -.21497312E+04 E0= -.21497312E+04  d E =-.134415E-14

       N       E                     dE             d eps       ncg     rms          rms(c)
...
DAV:  10    -0.214973209857E+04    0.36059E-03   -0.75699E-04   528   0.483E-02    0.841E-01
DAV:  11    -0.214973172118E+04    0.37739E-03   -0.54052E-04   480   0.369E-02    0.648E-01
DAV:  12    -0.214973136651E+04    0.35467E-03   -0.23622E-04   344   0.476E-02    0.420E-01
DAV:  13    -0.214973109384E+04    0.27267E-03   -0.28995E-03   624   0.127E-01    0.177E-01
DAV:  14    -0.214973131335E+04   -0.21951E-03   -0.22082E-03   528   0.559E-02    0.311E-01
DAV:  15    -0.214973117233E+04    0.14101E-03   -0.14764E-04   320   0.363E-02
   1 F= -.21497312E+04 E0= -.21497312E+04  d E =-.134415E-14

  free  energy   TOTEN  =     -2149.73117233 eV
  energy  without entropy=    -2149.73117233  energy(sigma->0) =    -2149.73117233
```

At this charge every ion could keep its nominal one. It started from the perfect crystal's positions, slightly shaken. In 15 steps F fell by 0.15 eV, E0 ended at −2149.7312 eV, and the largest force ended at 0.055 eV/Å. Its electrons are even in number, and this run had no unpaired spins. The relaxation and the second sampling of k took 36 min of wall time on 16 CPU cores.

Its atoms are Mg 1 to 8, Rb 9 to 12, I 13 to 52, Ba 53, Hg 54 to 57 and Tl 58 to 72. These are the relaxed atoms nearest to the defect, and any others that moved far.

| Atom | From the defect (Å) | Offset x, y, z (Å) | Moved (Å) |
|---|---|---|---|
| Ba53 (the defect's) | 0.00 | 0.00 0.00 0.00 | 0.08 |
| I17 | 3.54 | 1.99 −2.51 1.51 | 0.05 |
| I19 | 3.56 | −2.01 2.52 1.50 | 0.05 |
| I43 | 3.58 | −0.63 −3.11 −1.65 | 0.06 |
| I21 | 3.59 | 0.61 3.12 −1.66 | 0.05 |
| I25 | 3.61 | 3.12 −0.19 −1.80 | 0.11 |
| I34 | 3.62 | −3.14 0.20 −1.80 | 0.11 |
| I52 | 3.64 | 1.92 1.50 2.71 | 0.01 |
| I46 | 3.64 | −1.93 −1.49 2.71 | 0.00 |
| Mg6 | 4.54 | 3.27 2.53 −1.87 | 0.06 |
| Mg8 | 4.55 | −3.29 −2.53 −1.87 | 0.06 |
| Tl60 | 4.93 | 2.85 −3.68 −1.64 | 0.07 |
| Tl58 | 4.95 | −2.87 3.68 −1.64 | 0.07 |
| Tl69 | 5.15 | 1.13 −1.48 4.80 | 0.14 |

VASP's levels round the last filled one were these, in eV.

```
 k-point     1 :       0.2300   -0.2300   -0.2500
  band No.  band energies     occupation
    283       1.2892      2.00000
    284       1.3099      2.00000
    285       1.3561      2.00000
    286       1.3942      2.00000
    287       1.4086      2.00000
    288       1.4562      2.00000
    289       4.0519      0.00000
    290       4.2665      0.00000
    291       4.8186      0.00000
    292       4.8766      0.00000
    293       4.9037      0.00000
    294       4.9414      0.00000
```

The mean potential at the atoms differs from the perfect cell's so that −0.005 eV is added to each, and the perfect cell's highest filled level, 1.418 eV, is taken away. The shares are from VASP's projections on the atoms.

| Band | Level (eV) | Filling | Atoms spanned | Largest shares |
|---|---|---|---|---|
| 288 | 0.03 | 1.00 | 5.4 | I39 33%, I37 25%, Tl71 9% |
| 289 | 2.63 | 0.00 | 9.3 | Hg56 15%, Hg55 14%, Hg57 14% |

VASP's potentials at the atoms were these, in eV.

```
       1 -42.7311       2 -42.7588       3 -42.7331       4 -42.7613       5 -42.8109
       6 -42.8453       7 -42.8126       8 -42.8461       9 -14.7971      10 -14.7299
      11 -14.7941      12 -14.7285      13 -97.8017      14 -97.8143      15 -98.0005
      16 -97.9945      17 -97.3785      18 -98.0958      19 -97.3767      20 -98.0988
      21 -98.0349      22 -97.9834      23 -97.8445      24 -97.9835      25 -98.0047
      26 -97.9165      27 -98.0059      28 -97.9687      29 -97.8020      30 -97.9930
      31 -98.0011      32 -97.9128      33 -97.8549      34 -97.9899      35 -97.9667
      36 -97.9797      37 -97.2397      38 -98.0187      39 -97.2334      40 -98.0160
      41 -97.8367      42 -97.9779      43 -98.0325      44 -97.9830      45 -97.8154
      46 -98.0593      47 -97.9700      48 -97.9991      49 -97.8468      50 -97.9739
      51 -97.9693      52 -98.0676      53 -42.7730      54 -45.9295      55 -45.9079
      56 -45.9083      57 -45.9267      58 -92.5733      59 -92.4762      60 -92.5757
      61 -92.4782      62 -92.6670      63 -92.5896      64 -92.5342      65 -92.3863
      66 -92.4584      67 -92.5549      68 -92.4639      69 -92.5499      70 -92.6662
      71 -92.4893      72 -92.5088
```

The point-charge model gives +0.084 eV for the images. Beyond 6.50 Å the 47 far atoms' potentials differ from the model's by +0.003 V, with a scatter of 0.019 V. So E_corr = 0.084 − (+1)(0.003) = +0.081 eV.

E_defect − E_perfect = −2149.7312 − (−2169.5808) = 19.850 eV.

With the second sampling of k the same atoms gave this.

```
   1 F= -.21497228E+04 E0= -.21497228E+04  d E =-.967314E-19
```

There the difference is −2149.7228 − (−2169.5839) = 19.861 eV. The error bar is √(0.011² + 0.019² + 0.006²), which is rounded to 0.02 eV.

Against the pure elements, with E_F = 0, E_f = 19.850 + (0.081) + (−52.817) − (−26.196) + (+1)(1.164) = −5.53 ± 0.02 eV. It becomes −5.53 + (−0.89) − (−5.09) = −1.32 eV when fixed by the rival phases.

##### Charge 0

VASP printed this energy after each step of the relaxation, in eV, and then these last iterations.

```
   1 F= -.21454157E+04 E0= -.21454157E+04  d E =-.878980E-11  mag=     0.9999
   1 F= -.21456973E+04 E0= -.21456973E+04  d E =-.214570E+04  mag=     1.0001
   2 F= -.21458429E+04 E0= -.21458429E+04  d E =-.214584E+04  mag=     0.9999
   3 F= -.21458559E+04 E0= -.21458559E+04  d E =-.214586E+04  mag=     0.9999
   4 F= -.21458622E+04 E0= -.21458622E+04  d E =-.214586E+04  mag=     1.0000
   5 F= -.21458715E+04 E0= -.21458715E+04  d E =-.214587E+04  mag=     1.0000
   6 F= -.21459013E+04 E0= -.21459013E+04  d E =-.214590E+04  mag=     1.0001
   7 F= -.21459272E+04 E0= -.21459272E+04  d E =-.214593E+04  mag=     1.0000
   8 F= -.21459448E+04 E0= -.21459448E+04  d E =-.214594E+04  mag=     0.9999
   9 F= -.21459668E+04 E0= -.21459668E+04  d E =-.214597E+04  mag=     1.0000
  10 F= -.21459691E+04 E0= -.21459691E+04  d E =-.214597E+04  mag=     1.0000
  11 F= -.21459734E+04 E0= -.21459734E+04  d E =-.214597E+04  mag=     1.0000
  12 F= -.21459739E+04 E0= -.21459739E+04  d E =-.214597E+04  mag=     1.0000
  13 F= -.21459760E+04 E0= -.21459760E+04  d E =-.214598E+04  mag=     1.0000
  14 F= -.21459765E+04 E0= -.21459765E+04  d E =-.214598E+04  mag=     1.0000
   1 F= -.21459779E+04 E0= -.21459779E+04  d E =-.116935E-15  mag=     1.0000

       N       E                     dE             d eps       ncg     rms          rms(c)
...
DAV:   2    -0.214600817426E+04    0.15613E+00   -0.55075E-01  1350   0.122E+00    0.152E+00
DAV:   3    -0.214598094148E+04    0.27233E-01   -0.11234E-01  1380   0.562E-01    0.103E+00
DAV:   4    -0.214597641030E+04    0.45312E-02   -0.73636E-02  1425   0.488E-01    0.270E-01
DAV:   5    -0.214597820527E+04   -0.17950E-02   -0.24112E-02  1380   0.206E-01    0.584E-01
DAV:   6    -0.214597802022E+04    0.18505E-03   -0.10748E-03  1170   0.505E-02    0.455E-01
DAV:   7    -0.214597794128E+04    0.78940E-04   -0.12106E-04   750   0.191E-02
   1 F= -.21459779E+04 E0= -.21459779E+04  d E =-.116935E-15  mag=     1.0000

  free  energy   TOTEN  =     -2145.97794128 eV
  energy  without entropy=    -2145.97794128  energy(sigma->0) =    -2145.97794128
```

It has 1 electron more than the nominal charges would give. It started from PET-MAD's structure, with the bonds round one or two ions bent to hold the extra charge, slightly shaken. In 16 steps F fell by 0.56 eV, E0 ended at −2145.9779 eV, and the largest force ended at 0.020 eV/Å. The cell's moment is 1.00 μB. The relaxation and the second sampling of k took 18 min of wall time on 60 CPU cores.

Its atoms are Mg 1 to 8, Rb 9 to 12, I 13 to 52, Ba 53, Hg 54 to 57 and Tl 58 to 72. These are the relaxed atoms nearest to the defect, and any others that moved far or hold much spin, with the moments that VASP found in their spheres.

| Atom | From the defect (Å) | Offset x, y, z (Å) | Moved (Å) | Moment (μB) |
|---|---|---|---|---|
| Ba53 (the defect's) | 0.00 | 0.00 0.00 0.00 | 0.14 | 0.00 |
| I17 | 3.53 | 2.02 −2.50 1.45 | 0.05 | 0.00 |
| I19 | 3.53 | −2.04 2.49 1.45 | 0.07 | 0.00 |
| I43 | 3.57 | −0.57 −3.09 −1.69 | 0.08 | 0.01 |
| I25 | 3.59 | 3.13 −0.13 −1.75 | 0.22 | 0.00 |
| I52 | 3.59 | 1.91 1.53 2.63 | 0.05 | 0.00 |
| I21 | 3.61 | 0.59 3.15 −1.67 | 0.10 | 0.00 |
| I46 | 3.62 | −1.90 −1.52 2.68 | 0.05 | 0.00 |
| I34 | 3.62 | −3.11 0.19 −1.86 | 0.11 | 0.00 |
| Mg6 | 4.55 | 3.24 2.58 −1.87 | 0.10 | 0.00 |
| Mg8 | 4.56 | −3.23 −2.54 −1.98 | 0.08 | 0.00 |
| Tl60 | 4.96 | 2.89 −3.61 −1.80 | 0.15 | 0.00 |
| Tl58 | 4.97 | −2.87 3.68 −1.70 | 0.08 | 0.00 |
| Tl67 | 5.10 | −1.14 1.48 4.75 | 0.15 | 0.00 |
| Tl69 | 5.28 | 1.20 −1.46 4.93 | 0.33 | 0.00 |
| I18 | 6.04 | 2.26 −2.43 −5.05 | 0.36 | 0.09 |
| Hg57 | 6.60 | −0.18 −4.23 −5.07 | 0.07 | 0.19 |
| Tl62 | 7.56 | 5.59 0.14 −5.09 | 0.35 | 0.01 |
| Hg56 | 8.17 | −2.28 −6.00 −5.05 | 0.08 | 0.20 |
| I40 | 10.03 | 8.31 2.42 −5.09 | 0.37 | 0.08 |

VASP's levels round the last filled one were these, in eV.

```
 spin component 1
 k-point     1 :       0.2300   -0.2300   -0.2500
  band No.  band energies     occupation
    284       1.3519      1.00000
    285       1.3785      1.00000
    286       1.4168      1.00000
    287       1.4576      1.00000
    288       1.5095      1.00000
    289       3.3649      1.00000
    290       4.1614      0.00000
    291       4.7994      0.00000
    292       4.8720      0.00000
    293       4.8980      0.00000
    294       4.9287      0.00000
    295       5.0619      0.00000
 spin component 2
 k-point     1 :       0.2300   -0.2300   -0.2500
  band No.  band energies     occupation
    283       1.3457      1.00000
    284       1.3686      1.00000
    285       1.3897      1.00000
    286       1.4233      1.00000
    287       1.4615      1.00000
    288       1.5566      1.00000
    289       3.7403      0.00000
    290       4.1832      0.00000
    291       4.8017      0.00000
    292       4.8751      0.00000
    293       4.9007      0.00000
    294       4.9303      0.00000
```

The mean potential at the atoms differs from the perfect cell's so that −0.023 eV is added to each, and the perfect cell's highest filled level, 1.418 eV, is taken away. The shares are from VASP's projections on the atoms.

| Spin | Band | Level (eV) | Filling | Atoms spanned | Largest shares |
|---|---|---|---|---|---|
| up | 289 | 1.92 | 1.00 | 4.9 | Hg56 30%, Hg57 29%, I18 13% |
| up | 290 | 2.72 | 0.00 | 5.1 | Hg55 28%, Hg54 28%, I20 14% |
| down | 288 | 0.12 | 1.00 | 18.1 | Hg56 11%, I39 10%, Hg57 10% |
| down | 289 | 2.30 | 0.00 | 5.1 | Hg56 30%, Hg57 29%, I18 12% |

E_defect − E_perfect = −2145.9779 − (−2169.5808) = 23.603 eV.

With the second sampling of k the same atoms gave this.

```
   1 F= -.21459036E+04 E0= -.21459036E+04  d E =-.439091E-11  mag=     0.9998
```

There the difference is −2145.9036 − (−2169.5839) = 23.680 eV. The error bar is √(0.077² + 0.001²), which is rounded to 0.08 eV.

Against the pure elements, with E_F = 0, E_f = 23.603 + (−52.817) − (−26.196) = −3.02 ± 0.08 eV. It becomes −3.02 + (−0.89) − (−5.09) = 1.19 eV when fixed by the rival phases.

##### Charge −1

VASP printed this energy after each step of the relaxation, in eV, and then these last iterations.

```
   1 F= -.21421038E+04 E0= -.21421038E+04  d E =-.193484E-25
   1 F= -.21424003E+04 E0= -.21424003E+04  d E =-.214240E+04
   2 F= -.21425188E+04 E0= -.21425188E+04  d E =-.214252E+04
   3 F= -.21425317E+04 E0= -.21425317E+04  d E =-.214253E+04
   4 F= -.21425373E+04 E0= -.21425373E+04  d E =-.214254E+04
   5 F= -.21425431E+04 E0= -.21425431E+04  d E =-.214254E+04
   6 F= -.21425431E+04 E0= -.21425431E+04  d E =-.214254E+04
   7 F= -.21425475E+04 E0= -.21425475E+04  d E =-.214255E+04
   8 F= -.21425517E+04 E0= -.21425517E+04  d E =-.214255E+04
   9 F= -.21425566E+04 E0= -.21425566E+04  d E =-.214256E+04
  10 F= -.21425679E+04 E0= -.21425679E+04  d E =-.214257E+04
  11 F= -.21425873E+04 E0= -.21425873E+04  d E =-.214259E+04
  12 F= -.21426282E+04 E0= -.21426282E+04  d E =-.214263E+04
  13 F= -.21426548E+04 E0= -.21426548E+04  d E =-.214265E+04
  14 F= -.21426671E+04 E0= -.21426671E+04  d E =-.214267E+04
  15 F= -.21426760E+04 E0= -.21426760E+04  d E =-.214268E+04
  16 F= -.21425795E+04 E0= -.21425795E+04  d E =-.214258E+04
  17 F= -.21426795E+04 E0= -.21426795E+04  d E =-.214268E+04
  18 F= -.21426845E+04 E0= -.21426845E+04  d E =-.214268E+04
  19 F= -.21426850E+04 E0= -.21426850E+04  d E =-.214268E+04
  20 F= -.21426848E+04 E0= -.21426848E+04  d E =-.214268E+04
  21 F= -.21426874E+04 E0= -.21426874E+04  d E =-.214269E+04
  22 F= -.21426593E+04 E0= -.21426593E+04  d E =-.214266E+04
  23 F= -.21426923E+04 E0= -.21426923E+04  d E =-.214269E+04
  24 F= -.21426957E+04 E0= -.21426957E+04  d E =-.214270E+04
  25 F= -.21426918E+04 E0= -.21426918E+04  d E =-.214269E+04
  26 F= -.21426873E+04 E0= -.21426873E+04  d E =-.214269E+04
  27 F= -.21426911E+04 E0= -.21426911E+04  d E =-.214269E+04
  28 F= -.21426473E+04 E0= -.21426473E+04  d E =-.214265E+04
  29 F= -.21426969E+04 E0= -.21426969E+04  d E =-.214270E+04
  30 F= -.21426979E+04 E0= -.21426979E+04  d E =-.214270E+04
   1 F= -.21426979E+04 E0= -.21426979E+04  d E =-.493491E-26

       N       E                     dE             d eps       ncg     rms          rms(c)
DAV:   1    -0.214269791533E+04   -0.21427E+04   -0.54444E-04   424   0.958E-02    0.483E-02
DAV:   2    -0.214269791831E+04   -0.29770E-05   -0.38620E-04   472   0.349E-02    0.517E-02
DAV:   3    -0.214269790384E+04    0.14469E-04   -0.20207E-05   328   0.123E-02    0.457E-02
DAV:   4    -0.214269788139E+04    0.22454E-04   -0.30000E-05   344   0.205E-02
   1 F= -.21426979E+04 E0= -.21426979E+04  d E =-.493491E-26

  free  energy   TOTEN  =     -2142.69788139 eV
  energy  without entropy=    -2142.69788139  energy(sigma->0) =    -2142.69788139
```

It has 2 electrons more than the nominal charges would give. It started from the neutral state's atoms. In 32 steps F fell by 0.59 eV, E0 ended at −2142.6979 eV, and the largest force ended at 0.036 eV/Å. Its electrons are even in number, and this run had no unpaired spins. The relaxation and the second sampling of k took 41 min of wall time on 16 CPU cores.

Its atoms are Mg 1 to 8, Rb 9 to 12, I 13 to 52, Ba 53, Hg 54 to 57 and Tl 58 to 72. These are the relaxed atoms nearest to the defect, and any others that moved far.

| Atom | From the defect (Å) | Offset x, y, z (Å) | Moved (Å) |
|---|---|---|---|
| Ba53 (the defect's) | 0.00 | 0.00 0.00 0.00 | 0.18 |
| I17 | 3.47 | 1.93 −2.55 1.36 | 0.20 |
| I19 | 3.52 | −1.99 2.53 1.43 | 0.11 |
| I25 | 3.57 | 3.24 −0.01 −1.49 | 0.47 |
| I52 | 3.59 | 1.94 1.53 2.60 | 0.07 |
| I34 | 3.62 | −3.10 0.25 −1.85 | 0.13 |
| I21 | 3.63 | 0.58 3.13 −1.73 | 0.13 |
| I43 | 3.63 | −0.55 −3.03 −1.92 | 0.15 |
| I46 | 3.65 | −1.91 −1.46 2.74 | 0.12 |
| Mg8 | 4.54 | −3.19 −2.48 −2.07 | 0.14 |
| Mg6 | 4.59 | 3.26 2.68 −1.81 | 0.17 |
| Tl60 | 4.92 | 2.91 −3.52 −1.82 | 0.16 |
| Tl58 | 5.05 | −2.89 3.76 −1.75 | 0.13 |
| Tl67 | 5.06 | −1.10 1.53 4.70 | 0.12 |
| Tl69 | 5.81 | 1.08 −1.62 5.48 | 0.93 |
| I18 | 5.95 | 2.82 −1.97 −4.86 | 1.06 |
| I49 | 6.52 | −2.15 −0.98 −6.08 | 0.37 |
| I48 | 6.70 | 0.97 −5.04 4.30 | 0.38 |
| I24 | 6.72 | 4.62 −1.92 4.50 | 0.33 |
| Hg57 | 6.82 | −0.05 −3.80 −5.66 | 0.72 |
| Tl62 | 7.57 | 5.63 0.29 −5.05 | 0.41 |
| Hg56 | 7.71 | −2.03 −5.71 −4.77 | 0.39 |
| I27 | 7.88 | −1.90 6.62 −3.84 | 0.37 |
| Tl64 | 8.86 | 3.88 −4.70 −6.42 | 0.38 |

These pairs are much closer than any of their kind in the perfect crystal: Hg–Tl at 3.12 Å.

VASP's levels round the last filled one were these, in eV.

```
 k-point     1 :       0.2300   -0.2300   -0.2500
  band No.  band energies     occupation
    284       1.4065      2.00000
    285       1.4345      2.00000
    286       1.4561      2.00000
    287       1.5344      2.00000
    288       1.6247      2.00000
    289       2.8113      2.00000
    290       4.1795      0.00000
    291       4.7933      0.00000
    292       4.8618      0.00000
    293       4.9158      0.00000
    294       4.9391      0.00000
    295       5.0732      0.00000
```

The mean potential at the atoms differs from the perfect cell's so that −0.038 eV is added to each, and the perfect cell's highest filled level, 1.418 eV, is taken away. The shares are from VASP's projections on the atoms.

| Band | Level (eV) | Filling | Atoms spanned | Largest shares |
|---|---|---|---|---|
| 288 | 0.17 | 1.00 | 16.4 | I18 14%, Hg56 11%, Hg57 10% |
| 289 | 1.36 | 1.00 | 5.2 | Hg56 31%, Hg57 28%, I18 9% |
| 290 | 2.72 | 0.00 | 4.9 | Hg54 29%, Hg55 28%, I38 14% |

An extra carrier sits on Hg56, 7.7 Å away, so this state is a polaron at a distance from the defect, and a nearer ion might bind it more strongly.

VASP's potentials at the atoms were these, in eV.

```
       1 -42.7218       2 -42.8211       3 -42.7750       4 -42.7733       5 -42.8583
       6 -42.8873       7 -42.9084       8 -42.9410       9 -14.8163      10 -14.8991
      11 -14.9280      12 -14.7948      13 -97.8649      14 -97.9451      15 -98.0281
      16 -97.9888      17 -97.2078      18 -97.3520      19 -97.4663      20 -98.0094
      21 -98.1364      22 -98.0895      23 -97.9403      24 -97.9431      25 -97.9927
      26 -97.9785      27 -97.9612      28 -98.0094      29 -97.9313      30 -98.0431
      31 -98.0170      32 -97.9249      33 -97.9049      34 -98.0653      35 -98.0036
      36 -98.0430      37 -97.3062      38 -97.9932      39 -97.1917      40 -97.3802
      41 -97.8719      42 -97.9138      43 -98.0259      44 -98.0232      45 -97.8774
      46 -98.1040      47 -98.0230      48 -97.9355      49 -97.9358      50 -98.0676
      51 -98.0827      52 -98.0754      53 -42.7970      54 -45.9073      55 -45.9170
      56 -44.2686      57 -44.5330      58 -92.6496      59 -92.5341      60 -92.5629
      61 -92.5241      62 -92.4811      63 -92.5050      64 -92.5995      65 -92.4281
      66 -92.5788      67 -92.5628      68 -92.5350      69 -92.3976      70 -92.6670
      71 -92.5617      72 -92.5388
```

Hg56, 7.7 Å away, lies 1.7 V from the far atoms' median. So the alignment leaves out I40, I41, Hg56 and Hg57.

The point-charge model gives +0.084 eV for the images. Beyond 6.50 Å the 43 remaining far atoms' potentials differ from the model's by −0.029 V, with a scatter of 0.063 V. So E_corr = 0.084 − (−1)(−0.029) = +0.055 eV.

E_defect − E_perfect = −2142.6979 − (−2169.5808) = 26.883 eV.

With the second sampling of k the same atoms gave this.

```
   1 F= -.21426041E+04 E0= -.21426041E+04  d E =-.446173E-11
```

There the difference is −2142.6041 − (−2169.5839) = 26.980 eV. The error bar is √(0.097² + 0.063² + 0.002²), which is rounded to 0.12 eV.

Against the pure elements, with E_F = 0, E_f = 26.883 + (0.055) + (−52.817) − (−26.196) + (−1)(1.164) = −0.85 ± 0.12 eV. It becomes −0.85 + (−0.89) − (−5.09) = 3.36 eV when fixed by the rival phases.

##### Its transition levels

Its lowest states cross where E_F = (−0.85 − (−5.53))/2 = 2.34 eV, from +1 to −1.

#### The Ba-on-Rb substitute, on site Rb2

##### Charge +1

VASP printed this energy after each step of the relaxation, in eV, and then these last iterations.

```
   1 F= -.21866067E+04 E0= -.21866067E+04  d E =-.431713E-20
   1 F= -.21867277E+04 E0= -.21867277E+04  d E =-.218673E+04
   2 F= -.21868400E+04 E0= -.21868400E+04  d E =-.218684E+04
   3 F= -.21868329E+04 E0= -.21868329E+04  d E =-.218683E+04
   4 F= -.21868293E+04 E0= -.21868293E+04  d E =-.218683E+04
   5 F= -.21868106E+04 E0= -.21868106E+04  d E =-.218681E+04
   6 F= -.21868298E+04 E0= -.21868298E+04  d E =-.218683E+04
   7 F= -.21868412E+04 E0= -.21868412E+04  d E =-.218684E+04
   8 F= -.21868446E+04 E0= -.21868446E+04  d E =-.218684E+04
   9 F= -.21868453E+04 E0= -.21868453E+04  d E =-.218685E+04
  10 F= -.21868375E+04 E0= -.21868375E+04  d E =-.218684E+04
  11 F= -.21868444E+04 E0= -.21868444E+04  d E =-.218684E+04
  12 F= -.21868435E+04 E0= -.21868435E+04  d E =-.218684E+04
   1 F= -.21868460E+04 E0= -.21868460E+04  d E =-.221542E-14

       N       E                     dE             d eps       ncg     rms          rms(c)
...
DAV:   5    -0.218685073742E+04   -0.23467E-01   -0.24207E-01   640   0.579E-01    0.156E+00
DAV:   6    -0.218684861562E+04    0.21218E-02   -0.56590E-03   560   0.119E-01    0.133E+00
DAV:   7    -0.218684839406E+04    0.22156E-03   -0.40533E-04   400   0.328E-02    0.126E+00
DAV:   8    -0.218684658291E+04    0.18111E-02   -0.23982E-03   528   0.727E-02    0.812E-01
DAV:   9    -0.218684590394E+04    0.67898E-03   -0.46192E-03   640   0.952E-02    0.249E-01
DAV:  10    -0.218684597606E+04   -0.72124E-04   -0.10253E-03   504   0.422E-02
   1 F= -.21868460E+04 E0= -.21868460E+04  d E =-.221542E-14

  free  energy   TOTEN  =     -2186.84597606 eV
  energy  without entropy=    -2186.84597606  energy(sigma->0) =    -2186.84597606
```

At this charge every ion could keep its nominal one. It started from the perfect crystal's positions, slightly shaken. In 14 steps F fell by 0.24 eV, E0 ended at −2186.8460 eV, and the largest force ended at 0.011 eV/Å. Its electrons are even in number, and this run had no unpaired spins. The relaxation and the second sampling of k took 43 min of wall time on 16 CPU cores.

Its atoms are Mg 1 to 8, Rb 9 to 11, I 12 to 51, Ba 52, Hg 53 to 56 and Tl 57 to 72. These are the relaxed atoms nearest to the defect, and any others that moved far.

| Atom | From the defect (Å) | Offset x, y, z (Å) | Moved (Å) |
|---|---|---|---|
| Ba52 (the defect's) | 0.00 | 0.00 0.00 0.00 | 0.04 |
| I42 | 3.69 | 0.60 1.90 −3.11 | 0.09 |
| I40 | 3.70 | −0.66 −1.94 −3.08 | 0.12 |
| I47 | 3.73 | 2.01 0.07 3.15 | 0.09 |
| I15 | 3.73 | 3.20 −1.52 −1.19 | 0.09 |
| I49 | 3.74 | −3.24 1.45 −1.19 | 0.12 |
| I45 | 3.74 | −0.66 3.49 1.19 | 0.12 |
| I34 | 3.75 | −2.05 −0.13 3.13 | 0.11 |
| I31 | 3.77 | 0.60 −3.53 1.19 | 0.13 |
| I16 | 3.96 | 3.13 2.42 0.01 | 0.19 |
| I38 | 4.08 | −3.23 −2.50 0.02 | 0.15 |
| Mg2 | 4.71 | 1.95 −2.65 −3.38 | 0.02 |
| Mg8 | 4.72 | −2.02 2.60 −3.39 | 0.03 |
| Mg7 | 4.74 | −2.00 2.60 3.42 | 0.01 |

VASP's levels round the last filled one were these, in eV.

```
 k-point     1 :       0.2300   -0.2300   -0.2500
  band No.  band energies     occupation
    286       1.3991      2.00000
    287       1.4164      2.00000
    288       1.4337      2.00000
    289       1.4806      2.00000
    290       1.4914      2.00000
    291       1.5095      2.00000
    292       4.1485      0.00000
    293       4.3518      0.00000
    294       4.9288      0.00000
    295       4.9506      0.00000
    296       4.9734      0.00000
    297       4.9891      0.00000
```

The mean potential at the atoms differs from the perfect cell's so that −0.079 eV is added to each, and the perfect cell's highest filled level, 1.418 eV, is taken away. The shares are from VASP's projections on the atoms.

| Band | Level (eV) | Filling | Atoms spanned | Largest shares |
|---|---|---|---|---|
| 291 | 0.01 | 1.00 | 8 | I38 28%, I36 19%, Tl70 7% |
| 292 | 2.65 | 0.00 | 9.1 | Hg56 17%, Hg55 17%, Hg54 12% |

VASP's potentials at the atoms were these, in eV.

```
       1 -42.6911       2 -42.7430       3 -42.6599       4 -42.7070       5 -42.6544
       6 -42.7025       7 -42.6999       8 -42.7487       9 -14.7369      10 -14.6580
      11 -14.7843      12 -97.7262      13 -97.7423      14 -97.9210      15 -98.0529
      16 -97.2549      17 -98.0126      18 -97.2153      19 -97.9590      20 -97.7791
      21 -97.8729      22 -97.7794      23 -97.8808      24 -97.7390      25 -97.8572
      26 -97.9041      27 -97.9096      28 -97.7047      29 -97.9163      30 -97.9099
      31 -97.9746      32 -97.7065      33 -97.7698      34 -98.0375      35 -97.9091
      36 -97.2152      37 -97.9540      38 -97.2243      39 -98.0112      40 -97.9465
      41 -97.9038      42 -97.9654      43 -97.9078      44 -97.7554      45 -98.0080
      46 -97.9101      47 -98.0376      48 -97.7412      49 -98.0617      50 -97.8961
      51 -97.8612      52 -43.0284      53 -45.8043      54 -45.8030      55 -45.8967
      56 -45.8966      57 -92.4515      58 -92.4237      59 -92.4282      60 -92.4654
      61 -92.5679      62 -92.4371      63 -92.4773      64 -92.3026      65 -92.4214
      66 -92.4699      67 -92.4524      68 -92.4323      69 -92.5556      70 -92.4334
      71 -92.4751      72 -92.3089
```

The point-charge model gives +0.084 eV for the images. Beyond 6.50 Å the 48 far atoms' potentials differ from the model's by −0.064 V, with a scatter of 0.021 V. So E_corr = 0.084 − (+1)(−0.064) = +0.148 eV.

E_defect − E_perfect = −2186.8460 − (−2169.5808) = −17.265 eV.

With the second sampling of k the same atoms gave this.

```
   1 F= -.21868465E+04 E0= -.21868465E+04  d E =-.593917E-19
```

There the difference is −2186.8465 − (−2169.5839) = −17.263 eV. The error bar is √(0.003² + 0.021² + 0.001²), which is rounded to 0.02 eV.

Against the pure elements, with E_F = 0, E_f = −17.265 + (0.148) + (−13.635) − (−26.196) + (+1)(1.164) = −3.39 ± 0.02 eV. It becomes −3.39 + (−2.89) − (−5.09) = −1.19 eV when fixed by the rival phases.

##### Charge 0

VASP printed this energy after each step of the relaxation, in eV, and then these last iterations.

```
   1 F= -.21824507E+04 E0= -.21824507E+04  d E =-.824458E-12  mag=     0.9992
   1 F= -.21827406E+04 E0= -.21827406E+04  d E =-.218274E+04  mag=     0.9997
   2 F= -.21829031E+04 E0= -.21829031E+04  d E =-.218290E+04  mag=     1.0003
   3 F= -.21829575E+04 E0= -.21829575E+04  d E =-.218296E+04  mag=     1.0008
   4 F= -.21829484E+04 E0= -.21829484E+04  d E =-.218295E+04  mag=     0.9999
   5 F= -.21830087E+04 E0= -.21830087E+04  d E =-.218301E+04  mag=     0.9998
   6 F= -.21830162E+04 E0= -.21830162E+04  d E =-.218302E+04  mag=     0.9998
   7 F= -.21830208E+04 E0= -.21830208E+04  d E =-.218302E+04  mag=     0.9999
   8 F= -.21830237E+04 E0= -.21830237E+04  d E =-.218302E+04  mag=     0.9998
   9 F= -.21830234E+04 E0= -.21830234E+04  d E =-.218302E+04  mag=     1.0002
  10 F= -.21830262E+04 E0= -.21830262E+04  d E =-.218303E+04  mag=     1.0001
  11 F= -.21829962E+04 E0= -.21829962E+04  d E =-.218300E+04  mag=     0.9999
  12 F= -.21830256E+04 E0= -.21830256E+04  d E =-.218303E+04  mag=     1.0000
   1 F= -.21830270E+04 E0= -.21830270E+04  d E =-.651404E-14  mag=     1.0000

       N       E                     dE             d eps       ncg     rms          rms(c)
...
DAV:   6    -0.218303010300E+04    0.15228E-02   -0.69800E-03  1320   0.124E-01    0.892E-01
DAV:   7    -0.218302957119E+04    0.53181E-03   -0.37927E-04  1005   0.385E-02    0.801E-01
DAV:   8    -0.218302728728E+04    0.22839E-02   -0.14575E-02  1380   0.185E-01    0.435E-01
DAV:   9    -0.218302711927E+04    0.16801E-03   -0.17612E-03  1350   0.741E-02    0.470E-01
DAV:  10    -0.218302694257E+04    0.17671E-03   -0.88837E-04  1155   0.344E-02    0.300E-01
DAV:  11    -0.218302701694E+04   -0.74370E-04   -0.45489E-05   720   0.115E-02
   1 F= -.21830270E+04 E0= -.21830270E+04  d E =-.651404E-14  mag=     1.0000

  free  energy   TOTEN  =     -2183.02701694 eV
  energy  without entropy=    -2183.02701694  energy(sigma->0) =    -2183.02701694
```

It has 1 electron more than the nominal charges would give. It started from PET-MAD's structure, with the bonds round one or two ions bent to hold the extra charge, slightly shaken. In 14 steps F fell by 0.58 eV, E0 ended at −2183.0270 eV, and the largest force ended at 0.022 eV/Å. The cell's moment is 1.00 μB. The relaxation and the second sampling of k took 14 min of wall time on 60 CPU cores.

Its atoms are Mg 1 to 8, Rb 9 to 11, I 12 to 51, Ba 52, Hg 53 to 56 and Tl 57 to 72. These are the relaxed atoms nearest to the defect, and any others that moved far or hold much spin, with the moments that VASP found in their spheres.

| Atom | From the defect (Å) | Offset x, y, z (Å) | Moved (Å) | Moment (μB) |
|---|---|---|---|---|
| Ba52 (the defect's) | 0.00 | 0.00 0.00 0.00 | 0.03 | 0.00 |
| I42 | 3.68 | 0.66 1.92 −3.06 | 0.16 | 0.01 |
| I40 | 3.68 | −0.62 −1.91 −3.08 | 0.13 | 0.01 |
| I49 | 3.73 | −3.19 1.51 −1.23 | 0.11 | 0.00 |
| I15 | 3.73 | 3.21 −1.45 −1.22 | 0.13 | 0.00 |
| I31 | 3.74 | 0.65 −3.48 1.21 | 0.13 | 0.00 |
| I34 | 3.74 | −2.01 −0.09 3.15 | 0.08 | 0.00 |
| I47 | 3.74 | 2.05 0.13 3.12 | 0.10 | 0.01 |
| I45 | 3.75 | −0.61 3.50 1.21 | 0.15 | 0.00 |
| I38 | 3.96 | −3.13 −2.41 0.02 | 0.21 | 0.00 |
| I16 | 4.05 | 3.20 2.48 0.01 | 0.17 | 0.00 |
| Mg2 | 4.72 | 1.99 −2.58 −3.42 | 0.05 | 0.00 |
| Mg8 | 4.72 | −1.94 2.61 −3.43 | 0.06 | 0.00 |
| Mg1 | 4.74 | 1.98 −2.59 3.45 | 0.06 | 0.00 |
| Hg55 | 6.63 | −1.01 −0.89 −6.50 | 0.08 | 0.20 |
| Hg56 | 6.66 | 1.06 0.93 −6.51 | 0.09 | 0.20 |
| I39 | 7.85 | −3.47 −2.65 −6.53 | 0.36 | 0.09 |
| I17 | 7.89 | 3.52 2.70 −6.53 | 0.37 | 0.09 |

VASP's levels round the last filled one were these, in eV.

```
 spin component 1
 k-point     1 :       0.2300   -0.2300   -0.2500
  band No.  band energies     occupation
    287       1.4549      1.00000
    288       1.4721      1.00000
    289       1.4932      1.00000
    290       1.5058      1.00000
    291       1.5752      1.00000
    292       3.4184      1.00000
    293       4.2757      0.00000
    294       4.9210      0.00000
    295       4.9398      0.00000
    296       4.9476      0.00000
    297       4.9864      0.00000
    298       5.1034      0.00000
 spin component 2
 k-point     1 :       0.2300   -0.2300   -0.2500
  band No.  band energies     occupation
    286       1.4369      1.00000
    287       1.4706      1.00000
    288       1.4823      1.00000
    289       1.4967      1.00000
    290       1.5109      1.00000
    291       1.6197      1.00000
    292       3.8024      0.00000
    293       4.2922      0.00000
    294       4.9231      0.00000
    295       4.9422      0.00000
    296       4.9495      0.00000
    297       4.9885      0.00000
```

The mean potential at the atoms differs from the perfect cell's so that −0.098 eV is added to each, and the perfect cell's highest filled level, 1.418 eV, is taken away. The shares are from VASP's projections on the atoms.

| Spin | Band | Level (eV) | Filling | Atoms spanned | Largest shares |
|---|---|---|---|---|---|
| up | 292 | 1.90 | 1.00 | 4.8 | Hg56 29%, Hg55 29%, I39 13% |
| up | 293 | 2.76 | 0.00 | 5 | Hg54 28%, Hg53 28%, I37 14% |
| down | 291 | 0.10 | 1.00 | 20.3 | Hg56 10%, Hg55 9%, I39 8% |
| down | 292 | 2.29 | 0.00 | 4.9 | Hg55 30%, Hg56 29%, I39 12% |

E_defect − E_perfect = −2183.0270 − (−2169.5808) = −13.446 eV.

With the second sampling of k the same atoms gave this.

```
   1 F= -.21829628E+04 E0= -.21829628E+04  d E =-.672341E-13  mag=     0.9998
```

There the difference is −2182.9628 − (−2169.5839) = −13.379 eV. The error bar is √(0.067² + 0.002²), which is rounded to 0.07 eV.

Against the pure elements, with E_F = 0, E_f = −13.446 + (−13.635) − (−26.196) = −0.88 ± 0.07 eV. It becomes −0.88 + (−2.89) − (−5.09) = 1.32 eV when fixed by the rival phases.

##### Charge −1

VASP printed this energy after each step of the relaxation, in eV, and then these last iterations.

```
   1 F= -.21790769E+04 E0= -.21790769E+04  d E =-.935922E-17
   1 F= -.21794269E+04 E0= -.21794269E+04  d E =-.217943E+04
   2 F= -.21795341E+04 E0= -.21795341E+04  d E =-.217953E+04
   3 F= -.21795578E+04 E0= -.21795578E+04  d E =-.217956E+04
   4 F= -.21795618E+04 E0= -.21795618E+04  d E =-.217956E+04
   5 F= -.21795529E+04 E0= -.21795529E+04  d E =-.217955E+04
   6 F= -.21795661E+04 E0= -.21795661E+04  d E =-.217957E+04
   7 F= -.21795684E+04 E0= -.21795684E+04  d E =-.217957E+04
   8 F= -.21795695E+04 E0= -.21795695E+04  d E =-.217957E+04
   9 F= -.21795704E+04 E0= -.21795704E+04  d E =-.217957E+04
  10 F= -.21795691E+04 E0= -.21795691E+04  d E =-.217957E+04
  11 F= -.21795609E+04 E0= -.21795609E+04  d E =-.217956E+04
  12 F= -.21795737E+04 E0= -.21795737E+04  d E =-.217957E+04
  13 F= -.21795750E+04 E0= -.21795750E+04  d E =-.217957E+04
  14 F= -.21795778E+04 E0= -.21795778E+04  d E =-.217958E+04
  15 F= -.21795810E+04 E0= -.21795810E+04  d E =-.217958E+04
  16 F= -.21795600E+04 E0= -.21795600E+04  d E =-.217956E+04
  17 F= -.21795858E+04 E0= -.21795858E+04  d E =-.217959E+04
  18 F= -.21795916E+04 E0= -.21795916E+04  d E =-.217959E+04
  19 F= -.21795669E+04 E0= -.21795669E+04  d E =-.217957E+04
  20 F= -.21796025E+04 E0= -.21796025E+04  d E =-.217960E+04
  21 F= -.21796191E+04 E0= -.21796191E+04  d E =-.217962E+04
  22 F= -.21795827E+04 E0= -.21795827E+04  d E =-.217958E+04
  23 F= -.21796420E+04 E0= -.21796420E+04  d E =-.217964E+04
  24 F= -.21796759E+04 E0= -.21796759E+04  d E =-.217968E+04
  25 F= -.21795863E+04 E0= -.21795863E+04  d E =-.217959E+04
  26 F= -.21796984E+04 E0= -.21796984E+04  d E =-.217970E+04
  27 F= -.21797070E+04 E0= -.21797070E+04  d E =-.217971E+04
  28 F= -.21796968E+04 E0= -.21796968E+04  d E =-.217970E+04
  29 F= -.21797157E+04 E0= -.21797157E+04  d E =-.217972E+04
  30 F= -.21797142E+04 E0= -.21797142E+04  d E =-.217971E+04
  31 F= -.21797198E+04 E0= -.21797198E+04  d E =-.217972E+04
  32 F= -.21797235E+04 E0= -.21797235E+04  d E =-.217972E+04
  33 F= -.21797148E+04 E0= -.21797148E+04  d E =-.217971E+04
  34 F= -.21797216E+04 E0= -.21797216E+04  d E =-.217972E+04
  35 F= -.21797101E+04 E0= -.21797101E+04  d E =-.217971E+04
  36 F= -.21797344E+04 E0= -.21797344E+04  d E =-.217973E+04
  37 F= -.21797150E+04 E0= -.21797150E+04  d E =-.217972E+04
  38 F= -.21797413E+04 E0= -.21797413E+04  d E =-.217974E+04
  39 F= -.21797385E+04 E0= -.21797385E+04  d E =-.217974E+04
  40 F= -.21797497E+04 E0= -.21797497E+04  d E =-.217975E+04
  41 F= -.21797516E+04 E0= -.21797516E+04  d E =-.217975E+04
  42 F= -.21797703E+04 E0= -.21797703E+04  d E =-.217977E+04
  43 F= -.21797593E+04 E0= -.21797593E+04  d E =-.217976E+04
  44 F= -.21797681E+04 E0= -.21797681E+04  d E =-.217977E+04
  45 F= -.21798017E+04 E0= -.21798017E+04  d E =-.217980E+04
  46 F= -.21798115E+04 E0= -.21798115E+04  d E =-.217981E+04
  47 F= -.21796723E+04 E0= -.21796723E+04  d E =-.217967E+04
  48 F= -.21798178E+04 E0= -.21798178E+04  d E =-.217982E+04
  49 F= -.21798197E+04 E0= -.21798197E+04  d E =-.217982E+04
  50 F= -.21798201E+04 E0= -.21798201E+04  d E =-.217982E+04
  51 F= -.21798120E+04 E0= -.21798120E+04  d E =-.217981E+04
  52 F= -.21798158E+04 E0= -.21798158E+04  d E =-.217982E+04
  53 F= -.21798236E+04 E0= -.21798236E+04  d E =-.217982E+04
  54 F= -.21798209E+04 E0= -.21798209E+04  d E =-.217982E+04
  55 F= -.21798256E+04 E0= -.21798256E+04  d E =-.217983E+04
  56 F= -.21798206E+04 E0= -.21798206E+04  d E =-.217982E+04
   1 F= -.21798206E+04 E0= -.21798206E+04  d E =-.204019E-29

       N       E                     dE             d eps       ncg     rms          rms(c)
DAV:   1    -0.217982077065E+04   -0.21798E+04   -0.22069E-03   624   0.154E-01    0.872E-02
DAV:   2    -0.217982074748E+04    0.23169E-04   -0.10901E-03   528   0.612E-02    0.804E-02
DAV:   3    -0.217982069893E+04    0.48550E-04   -0.68754E-05   328   0.231E-02    0.696E-02
DAV:   4    -0.217982063333E+04    0.65604E-04   -0.16163E-04   360   0.385E-02
   1 F= -.21798206E+04 E0= -.21798206E+04  d E =-.204019E-29

  free  energy   TOTEN  =     -2179.82063333 eV
  energy  without entropy=    -2179.82063333  energy(sigma->0) =    -2179.82063333
```

It has 2 electrons more than the nominal charges would give. It started from the neutral state's atoms. In 58 steps F fell by 0.74 eV, E0 ended at −2179.8206 eV, and the largest force ended at 0.076 eV/Å. Its electrons are even in number, and this run had no unpaired spins. The relaxation and the second sampling of k took 63 min of wall time on 16 CPU cores.

Its atoms are Mg 1 to 8, Rb 9 to 11, I 12 to 51, Ba 52, Hg 53 to 56 and Tl 57 to 72. These are the relaxed atoms nearest to the defect, and any others that moved far.

| Atom | From the defect (Å) | Offset x, y, z (Å) | Moved (Å) |
|---|---|---|---|
| Ba52 (the defect's) | 0.00 | 0.00 0.00 0.00 | 0.39 |
| I40 | 3.58 | −0.36 −1.81 −3.06 | 0.15 |
| I38 | 3.60 | −2.85 −2.20 0.02 | 0.20 |
| I34 | 3.62 | −1.75 0.07 3.16 | 0.15 |
| I47 | 3.63 | 2.43 0.22 2.69 | 0.59 |
| I49 | 3.65 | −2.95 1.78 −1.18 | 0.07 |
| I42 | 3.69 | 0.93 2.08 −2.90 | 0.30 |
| I31 | 3.73 | 0.94 −3.42 1.15 | 0.12 |
| I15 | 3.83 | 3.45 −1.18 −1.19 | 0.17 |
| I45 | 3.90 | −0.28 3.65 1.35 | 0.27 |
| Mg1 | 4.70 | 2.24 −2.41 3.36 | 0.10 |
| Mg2 | 4.72 | 2.28 −2.39 −3.37 | 0.06 |
| Mg8 | 4.72 | −1.63 2.85 −3.39 | 0.08 |
| I16 | 4.74 | 3.74 2.90 0.03 | 0.17 |
| Mg7 | 4.91 | −1.42 2.81 3.77 | 0.43 |
| Tl65 | 5.29 | −3.81 −1.24 −3.46 | 0.41 |
| Hg56 | 5.56 | 0.89 1.97 5.13 | 1.76 |
| Hg55 | 6.22 | 0.08 −0.26 −6.21 | 0.90 |
| Tl71 | 7.05 | −4.79 0.02 5.17 | 0.32 |
| I48 | 7.45 | −0.92 4.75 5.67 | 0.90 |
| Tl69 | 9.07 | 3.94 −4.98 −6.47 | 0.36 |
| Tl61 | 10.40 | 6.36 5.13 −6.42 | 0.50 |

These pairs are much closer than any of their kind in the perfect crystal: Mg–Hg at 2.81 Å and Hg–Tl at 3.26 Å.

VASP's levels round the last filled one were these, in eV.

```
 k-point     1 :       0.2300   -0.2300   -0.2500
  band No.  band energies     occupation
    287       1.4757      2.00000
    288       1.4979      2.00000
    289       1.5346      2.00000
    290       1.5729      2.00000
    291       1.7120      2.00000
    292       2.6115      2.00000
    293       4.2709      0.00000
    294       4.8353      0.00000
    295       4.9051      0.00000
    296       4.9517      0.00000
    297       4.9893      0.00000
    298       5.1211      0.00000
```

The mean potential at the atoms differs from the perfect cell's so that −0.101 eV is added to each, and the perfect cell's highest filled level, 1.418 eV, is taken away. The shares are from VASP's projections on the atoms.

| Band | Level (eV) | Filling | Atoms spanned | Largest shares |
|---|---|---|---|---|
| 291 | 0.19 | 1.00 | 11.5 | I39 20%, Hg55 14%, I17 10% |
| 292 | 1.09 | 1.00 | 6.2 | Hg56 29%, Hg55 23%, I48 12% |
| 293 | 2.75 | 0.00 | 4.9 | Hg54 30%, Hg53 27%, I19 15% |

VASP's potentials at the atoms were these, in eV.

```
       1 -42.7424       2 -42.8200       3 -42.7189       4 -42.7705       5 -42.7433
       6 -42.7609       7 -42.7035       8 -42.8257       9 -14.8153      10 -14.7747
      11 -14.8737      12 -97.8244      13 -97.7607      14 -97.9448      15 -98.0586
      16 -97.1970      17 -97.3820      18 -97.3302      19 -97.9845      20 -97.8596
      21 -97.9289      22 -97.9245      23 -98.0092      24 -97.8851      25 -97.8990
      26 -97.9967      27 -97.9210      28 -97.7696      29 -97.9935      30 -97.8901
      31 -98.0564      32 -97.8610      33 -97.7672      34 -97.9589      35 -97.9171
      36 -97.2571      37 -97.9964      38 -97.2305      39 -97.0976      40 -98.0212
      41 -97.8218      42 -97.9574      43 -97.7242      44 -97.8564      45 -97.9835
      46 -97.9342      47 -98.1019      48 -97.5640      49 -98.1192      50 -97.9766
      51 -97.9025      52 -42.9181      53 -45.8964      54 -45.8792      55 -44.3276
      56 -44.9470      57 -92.5501      58 -92.3716      59 -92.5173      60 -92.4986
      61 -92.5359      62 -92.4694      63 -92.5144      64 -92.3548      65 -92.4469
      66 -92.4909      67 -92.5766      68 -92.4786      69 -92.4092      70 -92.4370
      71 -92.3781      72 -92.4156
```

The point-charge model gives +0.084 eV for the images. Beyond 6.50 Å the 43 far atoms' potentials differ from the model's by −0.127 V, with a scatter of 0.173 V. So E_corr = 0.084 − (−1)(−0.127) = −0.043 eV.

E_defect − E_perfect = −2179.8206 − (−2169.5808) = −10.240 eV.

With the second sampling of k the same atoms gave this.

```
   1 F= -.21797977E+04 E0= -.21797977E+04  d E =-.390301E-25
```

There the difference is −2179.7977 − (−2169.5839) = −10.214 eV. The error bar is √(0.026² + 0.173² + 0.011²), which is rounded to 0.18 eV.

Against the pure elements, with E_F = 0, E_f = −10.240 + (−0.043) + (−13.635) − (−26.196) + (−1)(1.164) = 1.11 ± 0.18 eV. It becomes 1.11 + (−2.89) − (−5.09) = 3.32 eV when fixed by the rival phases.

##### Its transition levels

Its lowest states cross where E_F = (1.11 − (−3.39))/2 = 2.25 eV, from +1 to −1.

#### The H interstitial, from void 6

##### Charge +1

VASP printed this energy after each step of the relaxation, in eV, and then these last iterations.

```
   1 F= -.21749157E+04 E0= -.21749157E+04  d E =-.582168E-17
   1 F= -.21749596E+04 E0= -.21749596E+04  d E =-.217496E+04
   2 F= -.21749376E+04 E0= -.21749376E+04  d E =-.217494E+04
   3 F= -.21749748E+04 E0= -.21749748E+04  d E =-.217497E+04
   4 F= -.21749857E+04 E0= -.21749857E+04  d E =-.217499E+04
   5 F= -.21749791E+04 E0= -.21749791E+04  d E =-.217498E+04
   6 F= -.21749889E+04 E0= -.21749889E+04  d E =-.217499E+04
   7 F= -.21749899E+04 E0= -.21749899E+04  d E =-.217499E+04
   8 F= -.21749793E+04 E0= -.21749793E+04  d E =-.217498E+04
   9 F= -.21749895E+04 E0= -.21749895E+04  d E =-.217499E+04
  10 F= -.21749893E+04 E0= -.21749893E+04  d E =-.217499E+04
  11 F= -.21749905E+04 E0= -.21749905E+04  d E =-.217499E+04
   1 F= -.21749903E+04 E0= -.21749903E+04  d E =-.464090E-14

       N       E                     dE             d eps       ncg     rms          rms(c)
...
DAV:   4    -0.217498621996E+04    0.82998E-02   -0.83007E-02   704   0.662E-01    0.350E-01
DAV:   5    -0.217499153138E+04   -0.53114E-02   -0.55681E-02   640   0.284E-01    0.754E-01
DAV:   6    -0.217499084206E+04    0.68932E-03   -0.15385E-03   536   0.639E-02    0.613E-01
DAV:   7    -0.217499067865E+04    0.16341E-03   -0.25599E-04   376   0.248E-02    0.517E-01
DAV:   8    -0.217499027891E+04    0.39974E-03   -0.10713E-03   496   0.487E-02    0.220E-01
DAV:   9    -0.217499027167E+04    0.72468E-05   -0.54825E-04   432   0.308E-02
   1 F= -.21749903E+04 E0= -.21749903E+04  d E =-.464090E-14

  free  energy   TOTEN  =     -2174.99027167 eV
  energy  without entropy=    -2174.99027167  energy(sigma->0) =    -2174.99027167
```

At this charge every ion could keep its nominal one. It started from PET-MAD's structure, slightly shaken. In 13 steps F fell by 0.07 eV, E0 ended at −2174.9903 eV, and the largest force ended at 0.019 eV/Å. Its electrons are even in number, and this run had no unpaired spins. The relaxation and the second sampling of k took 17 min of wall time on 16 CPU cores.

Its atoms are H 1, Mg 2 to 9, Rb 10 to 13, I 14 to 53, Hg 54 to 57 and Tl 58 to 73. These are the relaxed atoms nearest to the defect, and any others that moved far.

| Atom | From the defect (Å) | Offset x, y, z (Å) | Moved (Å) |
|---|---|---|---|
| H1 (the defect's) | 0.00 | 0.00 0.00 0.00 |  |
| I20 | 1.67 | 0.54 1.08 1.15 | 0.13 |
| I35 | 2.48 | −0.67 −1.24 −2.04 | 0.28 |
| Tl73 | 3.27 | 2.74 −1.67 −0.60 | 0.28 |
| Tl58 | 3.30 | −0.34 2.27 −2.37 | 0.39 |
| Rb12 | 3.60 | −2.99 −1.68 1.11 | 0.29 |
| I47 | 3.76 | 0.56 −2.95 2.26 | 0.09 |
| I17 | 3.90 | −3.33 2.01 −0.14 | 0.11 |
| I22 | 4.08 | 3.11 1.61 −2.09 | 0.04 |
| Mg9 | 4.62 | −0.76 −3.98 −2.22 | 0.11 |
| Tl67 | 4.77 | 1.43 −0.18 4.55 | 0.35 |
| Tl63 | 4.82 | −1.68 3.81 2.43 | 0.31 |
| I43 | 4.90 | −2.08 0.43 4.42 | 0.04 |
| I53 | 4.97 | 4.41 −0.04 2.29 | 0.03 |

VASP's levels round the last filled one were these, in eV.

```
 k-point     1 :       0.2300   -0.2300   -0.2500
  band No.  band energies     occupation
    285       1.2844      2.00000
    286       1.3197      2.00000
    287       1.3701      2.00000
    288       1.4014      2.00000
    289       1.4190      2.00000
    290       1.4704      2.00000
    291       4.0454      0.00000
    292       4.2683      0.00000
    293       4.7974      0.00000
    294       4.8405      0.00000
    295       4.8904      0.00000
    296       4.9467      0.00000
```

The mean potential at the atoms differs from the perfect cell's so that −0.001 eV is added to each, and the perfect cell's highest filled level, 1.418 eV, is taken away. The shares are from VASP's projections on the atoms.

| Band | Level (eV) | Filling | Atoms spanned | Largest shares |
|---|---|---|---|---|
| 290 | 0.05 | 1.00 | 5.6 | I40 33%, I38 23%, Tl71 9% |
| 291 | 2.63 | 0.00 | 7.8 | Hg55 21%, Hg54 21%, I39 10% |

VASP's potentials at the atoms were these, in eV.

```
       1 -38.2657       2 -42.7295       3 -42.7539       4 -42.7713       5 -42.7598
       6 -42.7134       7 -42.7723       8 -42.7241       9 -42.8465      10 -14.7792
      11 -14.7354      12 -14.8125      13 -14.7228      14 -97.7914      15 -97.7941
      16 -98.0195      17 -97.9679      18 -97.5403      19 -98.0233      20 -98.8339
      21 -98.2326      22 -97.8563      23 -97.9386      24 -97.8170      25 -98.0270
      26 -97.9030      27 -97.8967      28 -98.0572      29 -97.9434      30 -97.7797
      31 -97.9571      32 -98.0465      33 -97.9036      34 -97.8602      35 -98.0548
      36 -97.9110      37 -97.9445      38 -97.2449      39 -98.0119      40 -97.2216
      41 -97.9910      42 -97.8000      43 -97.9405      44 -97.9176      45 -97.9613
      46 -97.7971      47 -97.8893      48 -97.9179      49 -98.0477      50 -97.8596
      51 -97.9508      52 -97.9331      53 -97.8861      54 -45.9306      55 -45.9034
      56 -45.8618      57 -45.8792      58 -92.6736      59 -92.4504      60 -92.5824
      61 -92.4672      62 -92.6460      63 -92.5866      64 -92.5715      65 -92.3423
      66 -92.4363      67 -92.5979      68 -92.4435      69 -92.5698      70 -92.6528
      71 -92.4629      72 -92.4730      73 -92.4565
```

The point-charge model gives +0.084 eV for the images. Beyond 6.50 Å the 43 far atoms' potentials differ from the model's by −0.011 V, with a scatter of 0.034 V. So E_corr = 0.084 − (+1)(−0.011) = +0.095 eV.

E_defect − E_perfect = −2174.9903 − (−2169.5808) = −5.409 eV.

With the second sampling of k the same atoms gave this.

```
   1 F= -.21749919E+04 E0= -.21749919E+04  d E =-.103967E-12
```

There the difference is −2174.9919 − (−2169.5839) = −5.408 eV. The error bar is √(0.001² + 0.034² + 0.000²), which is rounded to 0.04 eV.

Against the pure elements, with E_F = 0, E_f = −5.409 + (0.095) − (−3.397) + (+1)(1.164) = −0.75 ± 0.04 eV. It becomes −0.75 − (0.00) = −0.75 eV when fixed by the rival phases.

##### Charge 0

VASP printed this energy after each step of the relaxation, in eV, and then these last iterations.

```
   1 F= -.21707114E+04 E0= -.21707114E+04  d E =-.158184E-11  mag=     0.9876
   1 F= -.21703540E+04 E0= -.21703540E+04  d E =-.217035E+04  mag=     1.0001
   2 F= -.21709232E+04 E0= -.21709232E+04  d E =-.217092E+04  mag=     1.0000
   3 F= -.21711457E+04 E0= -.21711457E+04  d E =-.217115E+04  mag=     1.0000
   4 F= -.21712307E+04 E0= -.21712307E+04  d E =-.217123E+04  mag=     1.0001
   5 F= -.21712632E+04 E0= -.21712632E+04  d E =-.217126E+04  mag=     1.0000
   6 F= -.21712761E+04 E0= -.21712761E+04  d E =-.217128E+04  mag=     1.0000
   7 F= -.21712819E+04 E0= -.21712819E+04  d E =-.217128E+04  mag=     1.0000
   8 F= -.21712859E+04 E0= -.21712859E+04  d E =-.217129E+04  mag=     1.0000
   9 F= -.21712854E+04 E0= -.21712854E+04  d E =-.217129E+04  mag=     1.0000
  10 F= -.21712884E+04 E0= -.21712884E+04  d E =-.217129E+04  mag=     1.0000
  11 F= -.21712274E+04 E0= -.21712274E+04  d E =-.217123E+04  mag=     0.9999
  12 F= -.21712887E+04 E0= -.21712887E+04  d E =-.217129E+04  mag=     1.0000
  13 F= -.21712816E+04 E0= -.21712816E+04  d E =-.217128E+04  mag=     1.0000
  14 F= -.21712900E+04 E0= -.21712900E+04  d E =-.217129E+04  mag=     1.0000
  15 F= -.21712906E+04 E0= -.21712906E+04  d E =-.217129E+04  mag=     1.0000
   1 F= -.21712912E+04 E0= -.21712912E+04  d E =-.515065E-11  mag=     1.0000

       N       E                     dE             d eps       ncg     rms          rms(c)
...
DAV:   2    -0.217131072253E+04    0.18067E+00   -0.66728E-01  1290   0.134E+00    0.182E+00
DAV:   3    -0.217129159531E+04    0.19127E-01   -0.11638E-01  1350   0.590E-01    0.119E+00
DAV:   4    -0.217128966350E+04    0.19318E-02   -0.75366E-02  1380   0.533E-01    0.267E-01
DAV:   5    -0.217129150161E+04   -0.18381E-02   -0.26735E-02  1380   0.222E-01    0.604E-01
DAV:   6    -0.217129128602E+04    0.21559E-03   -0.11637E-03  1200   0.519E-02    0.490E-01
DAV:   7    -0.217129120113E+04    0.84885E-04   -0.11577E-04   720   0.179E-02
   1 F= -.21712912E+04 E0= -.21712912E+04  d E =-.515065E-11  mag=     1.0000

  free  energy   TOTEN  =     -2171.29120113 eV
  energy  without entropy=    -2171.29120113  energy(sigma->0) =    -2171.29120113
```

It has 1 electron more than the nominal charges would give. It started from PET-MAD's structure, with the bonds round one or two ions bent to hold the extra charge, slightly shaken. In 17 steps F fell by 0.58 eV, E0 ended at −2171.2912 eV, and the largest force ended at 0.022 eV/Å. The cell's moment is 1.00 μB. The relaxation and the second sampling of k took 17 min of wall time on 60 CPU cores.

Its atoms are H 1, Mg 2 to 9, Rb 10 to 13, I 14 to 53, Hg 54 to 57 and Tl 58 to 73. These are the relaxed atoms nearest to the defect, and any others that moved far or hold much spin, with the moments that VASP found in their spheres.

| Atom | From the defect (Å) | Offset x, y, z (Å) | Moved (Å) | Moment (μB) |
|---|---|---|---|---|
| H1 (the defect's) | 0.00 | 0.00 0.00 0.00 |  | 0.00 |
| I20 | 1.67 | 0.56 1.08 1.14 | 0.17 | 0.00 |
| I35 | 2.45 | −0.69 −1.29 −1.96 | 0.39 | 0.00 |
| Tl73 | 3.28 | 2.76 −1.67 −0.59 | 0.28 | 0.00 |
| Tl58 | 3.37 | −0.33 2.20 −2.53 | 0.48 | 0.00 |
| Rb12 | 3.60 | −2.99 −1.69 1.07 | 0.29 | 0.00 |
| I47 | 3.74 | 0.60 −2.96 2.19 | 0.10 | 0.00 |
| I17 | 3.91 | −3.34 2.03 −0.12 | 0.12 | 0.00 |
| I22 | 4.05 | 3.08 1.59 −2.09 | 0.09 | 0.01 |
| Mg9 | 4.63 | −0.71 −4.02 −2.20 | 0.16 | 0.00 |
| I43 | 4.76 | −2.13 0.41 4.24 | 0.18 | 0.00 |
| Tl63 | 4.81 | −1.67 3.80 2.42 | 0.31 | 0.00 |
| Tl67 | 4.87 | 1.39 −0.18 4.66 | 0.49 | 0.00 |
| I53 | 4.98 | 4.43 −0.03 2.28 | 0.06 | 0.00 |
| I21 | 5.52 | 0.26 0.82 −5.46 | 0.42 | 0.09 |
| Tl70 | 6.56 | −3.13 −1.71 −5.51 | 0.42 | 0.01 |
| Hg54 | 6.69 | 2.75 2.63 −5.50 | 0.10 | 0.19 |
| Hg55 | 8.53 | 4.79 4.47 −5.46 | 0.09 | 0.21 |
| I39 | 8.92 | −5.79 −3.97 −5.49 | 0.35 | 0.08 |

VASP's levels round the last filled one were these, in eV.

```
 spin component 1
 k-point     1 :       0.2300   -0.2300   -0.2500
  band No.  band energies     occupation
    286       1.3289      1.00000
    287       1.3636      1.00000
    288       1.4039      1.00000
    289       1.4325      1.00000
    290       1.5066      1.00000
    291       3.3099      1.00000
    292       4.2137      0.00000
    293       4.8007      0.00000
    294       4.8743      0.00000
    295       4.8868      0.00000
    296       4.9199      0.00000
    297       5.0305      0.00000
 spin component 2
 k-point     1 :       0.2300   -0.2300   -0.2500
  band No.  band energies     occupation
    285       1.3200      1.00000
    286       1.3398      1.00000
    287       1.3713      1.00000
    288       1.4128      1.00000
    289       1.4386      1.00000
    290       1.5533      1.00000
    291       3.6910      0.00000
    292       4.2280      0.00000
    293       4.8035      0.00000
    294       4.8763      0.00000
    295       4.8890      0.00000
    296       4.9225      0.00000
```

The mean potential at the atoms differs from the perfect cell's so that −0.019 eV is added to each, and the perfect cell's highest filled level, 1.418 eV, is taken away. The shares are from VASP's projections on the atoms.

| Spin | Band | Level (eV) | Filling | Atoms spanned | Largest shares |
|---|---|---|---|---|---|
| up | 291 | 1.87 | 1.00 | 4.9 | Hg55 31%, Hg54 29%, I21 12% |
| up | 292 | 2.78 | 0.00 | 5 | Hg57 28%, Hg56 28%, I19 14% |
| down | 290 | 0.12 | 1.00 | 17.8 | Hg55 11%, Hg54 11%, I38 9% |
| down | 291 | 2.25 | 0.00 | 4.8 | Hg55 31%, Hg54 29%, I21 11% |

The extra carrier sits on Hg55, 8.5 Å away, so this state is a polaron at a distance from the defect, and a nearer ion might bind it more strongly.

E_defect − E_perfect = −2171.2912 − (−2169.5808) = −1.710 eV.

With the second sampling of k the same atoms gave this.

```
   1 F= -.21712329E+04 E0= -.21712329E+04  d E =-.374406E-12  mag=     0.9996
```

There the difference is −2171.2329 − (−2169.5839) = −1.649 eV. The error bar is √(0.061² + 0.001²), which is rounded to 0.06 eV.

Against the pure elements, with E_F = 0, E_f = −1.710 − (−3.397) = 1.69 ± 0.06 eV. It becomes 1.69 − (0.00) = 1.69 eV when fixed by the rival phases.

##### Charge −1

VASP printed this energy after each step of the relaxation, in eV, and then these last iterations.

```
   1 F= -.21663141E+04 E0= -.21663141E+04  d E =-.626383E-09
   1 F= -.21672289E+04 E0= -.21672289E+04  d E =-.216723E+04
   2 F= -.21672779E+04 E0= -.21672779E+04  d E =-.216728E+04
   3 F= -.21673282E+04 E0= -.21673282E+04  d E =-.216733E+04
   4 F= -.21675205E+04 E0= -.21675205E+04  d E =-.216752E+04
   5 F= -.21676652E+04 E0= -.21676652E+04  d E =-.216767E+04
   6 F= -.21676887E+04 E0= -.21676887E+04  d E =-.216769E+04
   7 F= -.21678474E+04 E0= -.21678474E+04  d E =-.216785E+04
   8 F= -.21678928E+04 E0= -.21678928E+04  d E =-.216789E+04
   9 F= -.21679145E+04 E0= -.21679145E+04  d E =-.216791E+04
  10 F= -.21679633E+04 E0= -.21679633E+04  d E =-.216796E+04
  11 F= -.21680027E+04 E0= -.21680027E+04  d E =-.216800E+04
  12 F= -.21680524E+04 E0= -.21680524E+04  d E =-.216805E+04
  13 F= -.21680787E+04 E0= -.21680787E+04  d E =-.216808E+04
  14 F= -.21680905E+04 E0= -.21680905E+04  d E =-.216809E+04
  15 F= -.21680776E+04 E0= -.21680776E+04  d E =-.216808E+04
  16 F= -.21680951E+04 E0= -.21680951E+04  d E =-.216810E+04
  17 F= -.21680974E+04 E0= -.21680974E+04  d E =-.216810E+04
  18 F= -.21681023E+04 E0= -.21681023E+04  d E =-.216810E+04
  19 F= -.21681038E+04 E0= -.21681038E+04  d E =-.216810E+04
  20 F= -.21681061E+04 E0= -.21681061E+04  d E =-.216811E+04
  21 F= -.21680796E+04 E0= -.21680796E+04  d E =-.216808E+04
  22 F= -.21681070E+04 E0= -.21681070E+04  d E =-.216811E+04
  23 F= -.21681070E+04 E0= -.21681070E+04  d E =-.216811E+04
   1 F= -.21681092E+04 E0= -.21681092E+04  d E =-.883019E-15

       N       E                     dE             d eps       ncg     rms          rms(c)
...
DAV:   2    -0.216812896320E+04    0.18162E+00   -0.67926E-01   616   0.132E+00    0.161E+00
DAV:   3    -0.216810945123E+04    0.19512E-01   -0.11778E-01   616   0.567E-01    0.111E+00
DAV:   4    -0.216810763888E+04    0.18123E-02   -0.74171E-02   648   0.474E-01    0.243E-01
DAV:   5    -0.216810943358E+04   -0.17947E-02   -0.22208E-02   640   0.201E-01    0.568E-01
DAV:   6    -0.216810928521E+04    0.14836E-03   -0.72378E-04   536   0.438E-02    0.488E-01
DAV:   7    -0.216810922566E+04    0.59555E-04   -0.94273E-05   328   0.185E-02
   1 F= -.21681092E+04 E0= -.21681092E+04  d E =-.883019E-15

  free  energy   TOTEN  =     -2168.10922566 eV
  energy  without entropy=    -2168.10922566  energy(sigma->0) =    -2168.10922566
```

It has 2 electrons more than the nominal charges would give. It started from PET-MAD's structure, slightly shaken. In 25 steps F fell by 1.80 eV, E0 ended at −2168.1092 eV, and the largest force ended at 0.024 eV/Å. Its electrons are even in number, and this run had no unpaired spins. The relaxation and the second sampling of k took 43 min of wall time on 16 CPU cores.

Its atoms are H 1, Mg 2 to 9, Rb 10 to 13, I 14 to 53, Hg 54 to 57 and Tl 58 to 73. These are the relaxed atoms nearest to the defect, and any others that moved far.

| Atom | From the defect (Å) | Offset x, y, z (Å) | Moved (Å) |
|---|---|---|---|
| H1 (the defect's) | 0.00 | 0.00 0.00 0.00 |  |
| I20 | 1.67 | 0.63 1.17 1.01 | 0.23 |
| I35 | 2.40 | −0.76 −1.30 −1.86 | 0.60 |
| Tl73 | 3.25 | 2.77 −1.54 −0.71 | 0.26 |
| Tl58 | 3.43 | −0.35 2.16 −2.65 | 0.47 |
| I47 | 3.58 | 0.61 −2.88 2.04 | 0.15 |
| Rb12 | 3.64 | −3.07 −1.68 0.99 | 0.39 |
| I17 | 3.92 | −3.32 2.08 −0.20 | 0.15 |
| I22 | 4.26 | 3.08 1.71 −2.40 | 0.15 |
| I43 | 4.53 | −2.11 0.48 3.99 | 0.32 |
| Mg9 | 4.64 | −0.70 −4.00 −2.24 | 0.22 |
| Tl63 | 4.85 | −1.67 3.91 2.32 | 0.37 |
| I53 | 4.96 | 4.43 0.07 2.23 | 0.15 |
| Tl67 | 5.17 | 1.49 0.16 4.95 | 0.91 |
| I16 | 5.31 | 1.63 3.60 3.55 | 0.59 |
| I21 | 5.37 | −0.28 0.36 −5.35 | 1.18 |
| Rb11 | 5.59 | 4.04 3.77 0.82 | 0.32 |
| I32 | 6.02 | −3.51 2.21 −4.37 | 0.35 |
| Tl70 | 6.67 | −3.20 −1.73 −5.59 | 0.52 |
| Tl64 | 6.99 | −1.16 3.18 6.11 | 0.55 |
| Hg54 | 7.14 | 2.35 2.53 −6.25 | 0.82 |
| Hg55 | 8.15 | 4.56 4.15 −5.33 | 0.44 |
| I39 | 8.99 | −5.82 −3.95 −5.60 | 0.30 |

These pairs are much closer than any of their kind in the perfect crystal: Hg–Tl at 3.13 Å.

VASP's levels round the last filled one were these, in eV.

```
 k-point     1 :       0.2300   -0.2300   -0.2500
  band No.  band energies     occupation
    286       1.3883      2.00000
    287       1.4110      2.00000
    288       1.4470      2.00000
    289       1.4822      2.00000
    290       1.5821      2.00000
    291       2.6898      2.00000
    292       4.2346      0.00000
    293       4.7909      0.00000
    294       4.8419      0.00000
    295       4.8808      0.00000
    296       4.9264      0.00000
    297       4.9947      0.00000
```

The mean potential at the atoms differs from the perfect cell's so that −0.032 eV is added to each, and the perfect cell's highest filled level, 1.418 eV, is taken away. The shares are from VASP's projections on the atoms.

| Band | Level (eV) | Filling | Atoms spanned | Largest shares |
|---|---|---|---|---|
| 290 | 0.13 | 1.00 | 18.6 | I21 15%, Hg55 8%, Hg54 8% |
| 291 | 1.24 | 1.00 | 5.4 | Hg55 32%, Hg54 25%, I21 9% |
| 292 | 2.79 | 0.00 | 4.9 | Hg57 29%, Hg56 28%, I19 14% |

An extra carrier sits on Hg55, 8.2 Å away, so this state is a polaron at a distance from the defect, and a nearer ion might bind it more strongly.

VASP's potentials at the atoms were these, in eV.

```
       1 -38.1406       2 -42.7800       3 -42.7894       4 -42.7791       5 -42.8099
       6 -42.7788       7 -42.8603       8 -42.7381       9 -42.9043      10 -14.9117
      11 -14.7786      12 -14.8314      13 -14.8900      14 -97.9339      15 -97.8536
      16 -97.9969      17 -98.0229      18 -97.5504      19 -97.9041      20 -98.6644
      21 -97.4664      22 -97.8252      23 -97.9968      24 -97.8297      25 -97.9924
      26 -97.9522      27 -97.9042      28 -98.1040      29 -97.9735      30 -97.8045
      31 -97.9345      32 -97.9874      33 -97.9640      34 -97.9099      35 -98.0761
      36 -97.9643      37 -97.9918      38 -97.1895      39 -97.3862      40 -97.2861
      41 -97.9648      42 -97.9148      43 -97.9303      44 -98.0157      45 -98.0773
      46 -97.9418      47 -97.8588      48 -98.0549      49 -98.0660      50 -97.8435
      51 -98.0261      52 -97.9765      53 -97.9030      54 -44.7037      55 -44.2981
      56 -45.8768      57 -45.8613      58 -92.6443      59 -92.5016      60 -92.6212
      61 -92.5404      62 -92.6782      63 -92.5442      64 -92.7060      65 -92.3873
      66 -92.4968      67 -92.4963      68 -92.5711      69 -92.5353      70 -92.4201
      71 -92.5398      72 -92.4958      73 -92.5532
```

Hg55, 8.2 Å away, lies 1.6 V from the far atoms' median. So the alignment leaves out I24, Hg54, Hg55 and I39.

The point-charge model gives +0.084 eV for the images. Beyond 6.50 Å the 38 remaining far atoms' potentials differ from the model's by −0.043 V, with a scatter of 0.083 V. So E_corr = 0.084 − (−1)(−0.043) = +0.041 eV.

E_defect − E_perfect = −2168.1092 − (−2169.5808) = 1.472 eV.

With the second sampling of k the same atoms gave this.

```
   1 F= -.21680402E+04 E0= -.21680402E+04  d E =-.522745E-23
```

There the difference is −2168.0402 − (−2169.5839) = 1.544 eV. The error bar is √(0.072² + 0.083² + 0.001²), which is rounded to 0.11 eV.

Against the pure elements, with E_F = 0, E_f = 1.472 + (0.041) − (−3.397) + (−1)(1.164) = 3.75 ± 0.11 eV. It becomes 3.75 − (0.00) = 3.75 eV when fixed by the rival phases.

##### Charge −1, another start, started in void 1, away from the host's anions

VASP printed this energy after each step of the relaxation, in eV, and then these last iterations.

```
   1 F= -.21664016E+04 E0= -.21664016E+04  d E =-.101656E-03
   1 F= -.21667018E+04 E0= -.21667018E+04  d E =-.216670E+04
   2 F= -.21670033E+04 E0= -.21670033E+04  d E =-.216700E+04
   3 F= -.21673456E+04 E0= -.21673456E+04  d E =-.216735E+04
   4 F= -.21675160E+04 E0= -.21675160E+04  d E =-.216752E+04
   5 F= -.21676031E+04 E0= -.21676031E+04  d E =-.216760E+04
   6 F= -.21676801E+04 E0= -.21676801E+04  d E =-.216768E+04
   7 F= -.21677352E+04 E0= -.21677352E+04  d E =-.216774E+04
   8 F= -.21677341E+04 E0= -.21677341E+04  d E =-.216773E+04
   9 F= -.21677448E+04 E0= -.21677448E+04  d E =-.216774E+04
  10 F= -.21677477E+04 E0= -.21677477E+04  d E =-.216775E+04
  11 F= -.21677498E+04 E0= -.21677498E+04  d E =-.216775E+04
  12 F= -.21676752E+04 E0= -.21676752E+04  d E =-.216768E+04
  13 F= -.21677506E+04 E0= -.21677506E+04  d E =-.216775E+04
  14 F= -.21677517E+04 E0= -.21677517E+04  d E =-.216775E+04
  15 F= -.21677098E+04 E0= -.21677098E+04  d E =-.216771E+04
  16 F= -.21677495E+04 E0= -.21677495E+04  d E =-.216775E+04
  17 F= -.21677509E+04 E0= -.21677509E+04  d E =-.216775E+04
   1 F= -.21677509E+04 E0= -.21677509E+04  d E =-.349641E-15

       N       E                     dE             d eps       ncg     rms          rms(c)
DAV:   1    -0.216775090394E+04   -0.21678E+04   -0.44893E-04   424   0.790E-02    0.396E-02
DAV:   2    -0.216775090993E+04   -0.59828E-05   -0.32326E-04   392   0.333E-02    0.364E-02
DAV:   3    -0.216775089977E+04    0.10159E-04   -0.23849E-05   328   0.123E-02    0.378E-02
DAV:   4    -0.216775088788E+04    0.11887E-04   -0.14114E-05   344   0.120E-02
   1 F= -.21677509E+04 E0= -.21677509E+04  d E =-.349641E-15

  free  energy   TOTEN  =     -2167.75088788 eV
  energy  without entropy=    -2167.75088788  energy(sigma->0) =    -2167.75088788
```

It has 2 electrons more than the nominal charges would give. It started from the perfect crystal's positions, slightly shaken. In 19 steps F fell by 1.35 eV, E0 ended at −2167.7509 eV, and the largest force ended at 0.042 eV/Å. Its electrons are even in number, and this run had no unpaired spins. The relaxation and the second sampling of k took 70 min of wall time on 16 CPU cores.

Its atoms are H 1, Mg 2 to 9, Rb 10 to 13, I 14 to 53, Hg 54 to 57 and Tl 58 to 73. These are the relaxed atoms nearest to the defect, and any others that moved far.

| Atom | From the defect (Å) | Offset x, y, z (Å) | Moved (Å) |
|---|---|---|---|
| H1 (the defect's) | 0.00 | 0.00 0.00 0.00 |  |
| Tl73 | 1.94 | −0.01 0.01 1.94 | 1.10 |
| I26 | 3.64 | 3.42 −0.19 1.23 | 0.22 |
| I35 | 3.65 | −3.43 0.24 1.23 | 0.22 |
| I44 | 3.67 | −0.67 −3.33 1.39 | 0.22 |
| I22 | 3.69 | 0.66 3.36 1.37 | 0.20 |
| I19 | 3.76 | 1.94 −2.61 −1.89 | 0.02 |
| I50 | 3.77 | −1.94 −1.31 −2.96 | 0.03 |
| I34 | 3.79 | 1.94 1.35 −2.96 | 0.03 |
| I21 | 3.82 | −1.95 2.67 −1.91 | 0.02 |
| Mg9 | 4.25 | −3.23 −2.47 1.25 | 0.01 |
| Mg7 | 4.28 | 3.23 2.51 1.25 | 0.01 |
| Hg57 | 4.58 | −0.30 −4.18 −1.86 | 0.10 |
| Hg54 | 4.63 | 0.29 4.23 −1.87 | 0.08 |

VASP's levels round the last filled one were these, in eV.

```
 k-point     1 :       0.2300   -0.2300   -0.2500
  band No.  band energies     occupation
    286       1.3601      2.00000
    287       1.3815      2.00000
    288       1.4057      2.00000
    289       1.4509      2.00000
    290       1.5524      2.00000
    291       3.3179      2.00000
    292       4.0191      0.00000
    293       4.2122      0.00000
    294       4.8187      0.00000
    295       4.8406      0.00000
    296       4.8661      0.00000
    297       4.8965      0.00000
```

The mean potential at the atoms differs from the perfect cell's so that +0.009 eV is added to each, and the perfect cell's highest filled level, 1.418 eV, is taken away. The shares are from VASP's projections on the atoms.

| Band | Level (eV) | Filling | Atoms spanned | Largest shares |
|---|---|---|---|---|
| 290 | 0.14 | 1.00 | 4.6 | I18 33%, I20 30%, Tl63 12% |
| 291 | 1.91 | 1.00 | 2.7 | Tl73 47%, H1 39% |
| 292 | 2.61 | 0.00 | 9.6 | Hg57 15%, Hg54 14%, Hg56 14% |

VASP's potentials at the atoms were these, in eV.

```
       1 -32.1818       2 -42.8167       3 -42.8552       4 -42.8155       5 -42.8510
       6 -42.7260       7 -42.8791       8 -42.7269       9 -42.8859      10 -14.9379
      11 -14.8652      12 -14.9437      13 -14.8735      14 -97.8876      15 -97.8871
      16 -98.0282      17 -98.0459      18 -97.1988      19 -98.0098      20 -97.2155
      21 -98.0117      22 -97.9018      23 -98.0397      24 -97.9220      25 -98.0388
      26 -97.8965      27 -98.0330      28 -98.0168      29 -98.0639      30 -97.8817
      31 -98.0386      32 -98.0162      33 -98.0412      34 -97.7961      35 -97.9111
      36 -98.0687      37 -98.0816      38 -97.3663      39 -98.0998      40 -97.3584
      41 -98.0964      42 -97.9243      43 -98.0452      44 -97.9148      45 -98.0451
      46 -97.8956      47 -97.8806      48 -98.0630      49 -98.0351      50 -97.7975
      51 -98.0819      52 -98.0634      53 -97.8780      54 -45.9388      55 -45.9530
      56 -45.9465      57 -45.9340      58 -92.5658      59 -92.6234      60 -92.5584
      61 -92.6235      62 -92.7061      63 -92.4757      64 -92.5839      65 -92.4243
      66 -92.6132      67 -92.5483      68 -92.6154      69 -92.5383      70 -92.7091
      71 -92.6140      72 -92.6369      73 -90.9042
```

The point-charge model gives +0.084 eV for the images. Beyond 6.50 Å the 45 far atoms' potentials differ from the model's by +0.015 V, with a scatter of 0.027 V. So E_corr = 0.084 − (−1)(0.015) = +0.099 eV.

E_defect − E_perfect = −2167.7509 − (−2169.5808) = 1.830 eV.

With the second sampling of k the same atoms gave this.

```
   1 F= -.21677292E+04 E0= -.21677292E+04  d E =-.299902E-18
```

There the difference is −2167.7292 − (−2169.5839) = 1.855 eV. The error bar is √(0.025² + 0.027² + 0.007²), which is rounded to 0.04 eV.

Against the pure elements, with E_F = 0, E_f = 1.830 + (0.099) − (−3.397) + (−1)(1.164) = 4.16 ± 0.04 eV. It becomes 4.16 − (0.00) = 4.16 eV when fixed by the rival phases. The first start shown for this charge has a formation energy lower by 0.416 eV, and that one counts.

##### Its transition levels

Its lowest states cross where E_F = (3.75 − (−0.75))/2 = 2.25 eV, from +1 to −1.

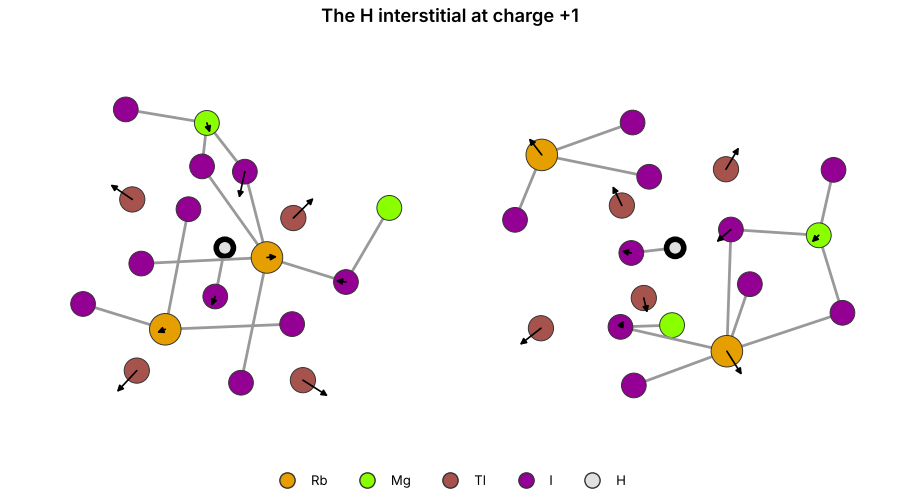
The relaxed atoms within 5.6 Å of the H interstitial at charge +1, in two views. The defect's own atom has a thick black ring. An arrow starts at an atom's new place and shows the move that brought it there, 3 times enlarged, where that is over 0.1 Å.

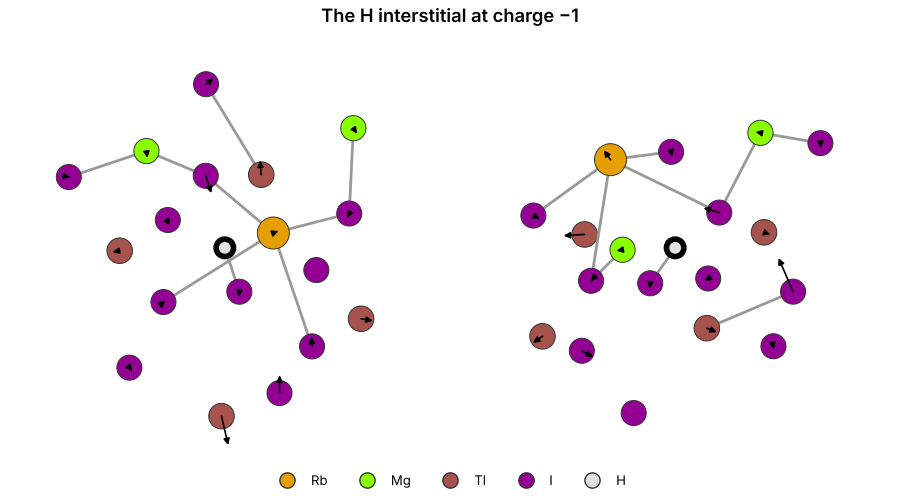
The relaxed atoms within 5.5 Å of the H interstitial at charge −1, in two views. The defect's own atom has a thick black ring. An arrow starts at an atom's new place and shows the move that brought it there, at true scale, where that is over 0.1 Å.

### All the dopants' energies

| Dopant | Charge | fixed by the rival phases (eV) | Error bar (eV) |
|---|---|---|---|
| Te-on-I substitute | +1 | 0.63 | 0.03 |
| Te-on-I substitute | 0 | 1.27 | 0.01 |
| Te-on-I substitute | −1 | 2.44 | 0.06 |
| Sr-on-Hg substitute | +1 | 0.31 | 0.05 |
| Sr-on-Hg substitute | 0 | 1.28 | 0.02 |
| Sr-on-Hg substitute | −1 | 3.88 | 0.25 |
| Sc-on-Mg substitute | +1 | −0.67 | 0.03 |
| Sc-on-Mg substitute | 0 | 1.83 | 0.07 |
| Sc-on-Mg substitute | −1 | 3.32 | 0.08 |
| Li-on-Mg substitute | −1 | 1.51 | 0.04 |
| Ba-on-Tl substitute | +1 | −1.32 | 0.02 |
| Ba-on-Tl substitute | 0 | 1.19 | 0.08 |
| Ba-on-Tl substitute | −1 | 3.36 | 0.12 |
| Ba-on-Rb substitute | +1 | −1.19 | 0.02 |
| Ba-on-Rb substitute | 0 | 1.32 | 0.07 |
| Ba-on-Rb substitute | −1 | 3.32 | 0.18 |
| H interstitial | +1 | −0.75 | 0.04 |
| H interstitial | 0 | 1.69 | 0.06 |
| H interstitial | −1 | 3.75 | 0.11 |

These are for a Fermi level at the valence band's top. A value that stays negative at the crystal's own Fermi level means that the dopant would alloy with it, or form a compound that wasn't counted.

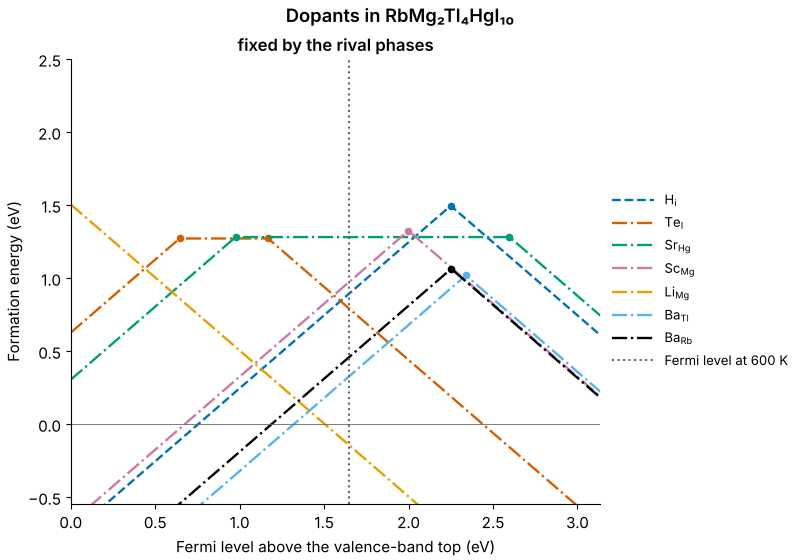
Each dopant's formation energy against the Fermi level, in the lowest of the charge states that gave an energy, at the chemical potentials that the neighbouring phases fix. A line's slope is the charge, and a dot is a transition level. Each dopant is as rich as its element and the binaries that were calculated allow, and its subscript is the site that it takes, or i between the sites. The dotted line is the Fermi level at which the undoped crystal is neutral at 600 K. Lines above 2.5 eV or below −0.5 eV are cut off.

| Dopant | Transition levels (eV above the valence band's top) |
|---|---|
| Te-on-I substitute | (+1/0) at 0.64 ± 0.03; (0/−1) at 1.17 ± 0.05 |
| Sr-on-Hg substitute | (+1/0) at 0.98 ± 0.05; (0/−1) at 2.60 ± 0.26; at −1 an electron is mainly on a host Hg |
| Sc-on-Mg substitute | (+1/−1) at 2.00 ± 0.04 |
| Li-on-Mg substitute | −1 throughout, of the charges tried |
| Ba-on-Tl substitute | (+1/−1) at 2.34 ± 0.05; at −1 an electron is mainly on a host Hg |
| Ba-on-Rb substitute | (+1/−1) at 2.25 ± 0.09 |
| H interstitial | (+1/−1) at 2.25 ± 0.06; at −1 an electron is mainly on a host Hg |

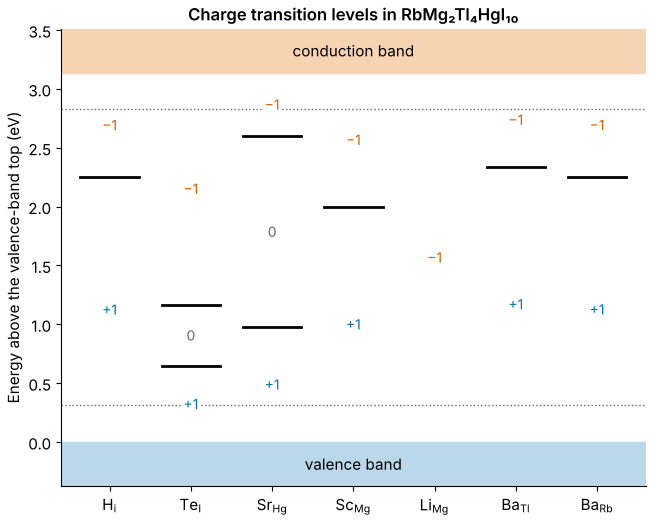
Each dopant's transition levels in the gap, as black bars, with the charge that it takes for a Fermi level between them. Only some charges were tried, so a level can be missing, most of all for a dear defect. One without a bar keeps one of those charges across the gap, and a range too narrow for a label has none. The band edges are HSE06's, and the dotted lines are those of r²SCAN+rVV10.

### What doping would give

For each dopant the neutrality of the crystal was solved again, with 1.0×10¹⁸ of its atoms per cm³ put in whether or not they would dissolve. The native defects reach equilibrium with them at 600 K, and all are then frozen and cooled to 300 K. Where native defects are cheap they take up a dopant's charge, and the carriers stay near the undoped crystal's, which has under 1 holes and under 1 electrons per cm³ when fixed by the rival phases. Electrons are taken to trap themselves, by 0.49 ± 0.08 eV with HSE06's edge, and those that have aren't counted as free.

| Dopant | Condition | Fermi level at 600 K (eV) | Commonest native defect (cm⁻³) | Fermi level at 300 K (eV) | Free holes (cm⁻³) | Free electrons (cm⁻³) | Self-trapped carriers (cm⁻³) | The sought free carrier, middle 68% of 150 draws from the error bars |
|---|---|---|---|---|---|---|---|---|
| Te-on-I substitute | fixed by the rival phases | 1.65 | Hg-on-Mg antisite, 8.8×10²⁰ | 1.48 | under 1 | under 1 | 2.7×10¹ | holes, under 1 |
| Sr-on-Hg substitute | fixed by the rival phases | 1.65 | Hg-on-Mg antisite, 8.8×10²⁰ | 1.48 | under 1 | under 1 | 3.2×10¹ | electrons, under 1 |
| Sc-on-Mg substitute | fixed by the rival phases | 1.65 | Hg-on-Mg antisite, 8.8×10²⁰ | 1.48 | under 1 | under 1 | 3.2×10¹ | electrons, under 1 |
| Li-on-Mg substitute | fixed by the rival phases | 1.65 | Hg-on-Mg antisite, 8.8×10²⁰ | 1.48 | under 1 | under 1 | 3.2×10¹ | holes, under 1 |
| Ba-on-Tl substitute | fixed by the rival phases | 1.65 | Hg-on-Mg antisite, 8.8×10²⁰ | 1.48 | under 1 | under 1 | 3.2×10¹ | electrons, under 1 |
| Ba-on-Rb substitute | fixed by the rival phases | 1.65 | Hg-on-Mg antisite, 8.8×10²⁰ | 1.48 | under 1 | under 1 | 3.2×10¹ | electrons, under 1 |
| H interstitial | fixed by the rival phases | 1.65 | Hg-on-Mg antisite, 8.8×10²⁰ | 1.48 | under 1 | under 1 | 3.2×10¹ | electrons, under 1 |

### Limits

Each dopant was tried on one site, from one start for each charge, or from two spin states for a second carrier on an anion or in a d shell, and all of hydrogen's charges started from its neutral structure, and −1 was also started in the void furthest from the anions, where it may have bonded to a cation. One that would rather sit elsewhere, or pair with a native defect, could compensate itself, and that wasn't tested. The error bars leave out the cell's size and the functional.



Further known sources of error: the mesh of k-points or wave vectors.

